# Simulated properties of Na3LiGa2Cu3Ag3I12, polymorph S110

The nominal charges in Na3LiGa2Cu3Ag3I12 are Na +1, Li +1, Ga +1, Cu +1, Ag +1 and I -1. A structure search gave the polymorphs and their orderings their names. “The learned potential” is the interatomic potential of that search. Our DFT code, like VASP, is a plane-wave DFT code. These logs supplement a report on the compound, whose other calculations supply the inputs that aren't derived here.

S110, an ordered state, as relaxed in r²SCAN+rVV10 with no U, in fractional coordinates:
P1; a 4.437, b 7.658, c 22.940, α 90.6, β 90.2, γ 106.7
Na 0.503 0.015 0.677
Na 0.235 0.470 0.766
Na 0.970 0.932 0.846
Li 0.784 0.578 0.602
Ga 0.070 0.157 0.499
Ga 0.798 0.468 0.968
Cu 0.325 0.665 0.283
Cu 0.777 0.562 0.126
Cu 0.608 0.225 0.364
Ag 0.061 0.108 0.208
Ag 0.504 0.001 0.033
Ag 0.917 0.824 0.457
I 0.313 0.641 0.071
I 0.155 0.323 0.312
I 0.607 0.212 0.141
I 0.699 0.411 0.464
I 0.333 0.659 0.887
I 0.863 0.731 0.715
I 0.063 0.127 0.969
I 0.438 0.874 0.376
I 0.857 0.730 0.227
I 0.401 0.807 0.557
I 0.599 0.195 0.798
I 0.140 0.291 0.622
Na has 6 I at 3.07–3.54 Å; Li has 6 I at 2.82–3.38 Å; Ga has 3 or 5 I at 2.96–3.55 Å; Cu has 4 I at 2.59–2.64 Å; Ag has 4 or 5 I at 2.79–3.23 Å.
By those neighbours, the Na polyhedra share corners and edges with one another and form sheets; the Li polyhedra share edges with one another and form chains; the Ga polyhedra share corners and edges with one another and form chains; the Cu polyhedra share corners with one another and form sheets; the Ag polyhedra share corners and edges with one another and form chains. All the bonds between cations and anions together form a three-dimensional network.

A calculation below may use another cell or other axes, or relax the structure again.

## Charges and bonding of Na3LiGa2Cu3Ag3I12 in polymorph S110

It is one ordered structure, in space group P1.

Bader's analysis divides space at the surfaces across which the electron density has no gradient, so that each nucleus has a basin. The basins were found in the density of all electrons, rebuilt from the projector-augmented waves, with the weights of Yu and Trinkle in critic2. The smooth valence density was then added up in them, since a grid can't resolve the cusps at the nuclei.

The cell has 24 atoms, and these vectors in Å, which fix the axes x, y and z and all fractional coordinates: a₁ = (4.4370, 0.0029, 0.0204); a₂ = (-2.2061, 7.3329, 0.0116); a₃ = (-0.2028, -0.3677, 22.9362). The density is that of r²SCAN+rVV10 in VASP at 600 eV, on a 6×3×1 mesh of k-points, and is tabulated on a grid of 80×128×384 points.

```
       N       E                     dE             d eps       ncg     rms          rms(c)
DAV:   1    -0.431066529889E+03   -0.43107E+03   -0.87865E+00  4104   0.220E+01    0.631E+00
DAV:   2    -0.430753096577E+03    0.31343E+00   -0.37172E+00  3864   0.248E+01    0.508E+00
DAV:   3    -0.430757429218E+03   -0.43326E-02   -0.93656E-01  4616   0.727E+00    0.328E+00
DAV:   4    -0.430758265955E+03   -0.83674E-03   -0.16045E-01  4744   0.280E+00    0.265E+00
DAV:   5    -0.430763872326E+03   -0.56064E-02   -0.60083E-02  4440   0.229E+00    0.219E+00
DAV:   6    -0.430764179970E+03   -0.30764E-03   -0.79923E-02  4288   0.270E+00    0.113E+00
DAV:   7    -0.430763061620E+03    0.11184E-02   -0.41506E-02  4712   0.153E+00    0.119E+00
DAV:   8    -0.430763374249E+03   -0.31263E-03   -0.12704E-02  5000   0.428E-01    0.106E+00
DAV:   9    -0.430764110619E+03   -0.73637E-03   -0.32406E-03  4776   0.398E-01    0.130E+00
DAV:  10    -0.430760845611E+03    0.32650E-02   -0.37091E-02  4784   0.782E-01    0.371E+00
DAV:  11    -0.430763771051E+03   -0.29254E-02   -0.27283E-02  4760   0.710E-01    0.150E+00
DAV:  12    -0.430763113883E+03    0.65717E-03   -0.49675E-03  4592   0.307E-01    0.120E+00
DAV:  13    -0.430763358615E+03   -0.24473E-03   -0.20755E-03  4680   0.154E-01    0.253E-01
DAV:  14    -0.430763285421E+03    0.73194E-04   -0.54097E-04  4048   0.108E-01    0.196E-01
DAV:  15    -0.430763207590E+03    0.77831E-04   -0.15667E-04  4152   0.682E-02    0.166E-01
DAV:  16    -0.430763172458E+03    0.35132E-04   -0.82019E-05  3752   0.831E-02    0.113E-01
DAV:  17    -0.430763253743E+03   -0.81285E-04   -0.14967E-04  4440   0.102E-01    0.223E-01
DAV:  18    -0.430763196125E+03    0.57618E-04   -0.25762E-05  2776   0.240E-02    0.996E-02
DAV:  19    -0.430763198321E+03   -0.21963E-05   -0.17367E-06  1840   0.135E-02
   1 F= -.43076320E+03 E0= -.43076320E+03  d E =-.627672E-18
```

This is critic2's table, with the atoms in order of atomic number. Volumes are in bohr³, each of 0.14818 Å³. The last column has the valence electrons in each basin, and the columns cp, ncp and mult, which label the sites, aren't used. Nor are Pop and Lap, the sums of the whole density and its Laplacian, which the cusps spoil.

```
* Integrated atomic properties
# Integrable properties 1 to 4
# Id   cp   ncp   Name  Z   mult     Volume            Pop             Lap          electrons
  1    1    1      Li   3   --   3.00608715E+01  2.09194898E+00  1.48801050E-01  2.09140966E+00
  2    2    2      Na   11  --   6.80116665E+01  1.02221353E+01  2.16596314E-02  6.14205599E+00
  3    3    3      Na   11  --   6.83516717E+01  1.02405874E+01  1.07469040E-03  6.14291741E+00
  4    4    4      Na   11  --   6.80064180E+01  1.01113911E+01 -8.45513914E-02  6.14184004E+00
  5    5    5      Cu   29  --   1.15169006E+02  2.86705652E+01  2.50777960E-01  1.06237572E+01
  6    6    6      Cu   29  --   1.12393779E+02  2.81186218E+01  2.76295162E-01  1.06273135E+01
  7    7    7      Cu   29  --   1.12415276E+02  2.91998494E+01  3.69844353E-01  1.06255610E+01
  8    8    8      Ga   31  --   1.47716043E+02  2.95668327E+01  3.02608250E-02  1.24228878E+01
  9    9    9      Ga   31  --   1.73638122E+02  3.18001416E+01  8.00741352E-02  1.24187924E+01
  10   10   10     Ag   47  --   1.68761957E+02  6.21894450E+01  7.63679494E-01  1.86839972E+01
  11   11   11     Ag   47  --   1.64190847E+02  4.61044382E+01  1.69403412E-01  1.86771501E+01
  12   12   12     Ag   47  --   1.45784004E+02  4.50484485E+01 -6.48483239E-04  1.86999186E+01
  13   13   13     I    53  --   2.74444949E+02  5.21974045E+01  1.70529584E-02  7.40431136E+00
  14   14   14     I    53  --   2.64144075E+02  5.19531549E+01  5.39182409E-02  7.36052392E+00
  15   15   15     I    53  --   2.73705913E+02  5.21844352E+01 -4.41975074E-01  7.34423672E+00
  16   16   16     I    53  --   2.83666672E+02  5.21178630E+01 -1.62932308E-02  7.47583284E+00
  17   17   17     I    53  --   3.40191815E+02  5.18661118E+01 -1.15768740E-01  7.72588931E+00
  18   18   18     I    53  --   3.59766875E+02  5.21236974E+01 -2.39947499E-02  7.87333289E+00
  19   19   19     I    53  --   3.03144772E+02  5.56393190E+01  6.25552946E-02  7.49183971E+00
  20   20   20     I    53  --   2.66137297E+02  5.19692938E+01 -4.44098362E-01  7.36102902E+00
  21   21   21     I    53  --   2.65125738E+02  5.16987306E+01 -1.38287695E+00  7.34754457E+00
  22   22   22     I    53  --   3.11896860E+02  5.42107081E+01  8.61327411E-02  7.71764398E+00
  23   23   23     I    53  --   3.70616278E+02  5.23373737E+01  2.17278217E-01  7.84459996E+00
  24   24   24     I    53  --   3.50035539E+02  5.26732136E+01 -3.86011846E-02  7.75561573E+00
------------------------------------------------------------------------------------------------
  Sum                            5.03737645E+03  9.64335711E+02  1.64081110E-11  2.24000001E+02
```

critic2 took 8.7 s, reading the grids included, with 16 threads (AMD EPYC).

The basins hold 224.000 of the cell's 224 valence electrons, and fill 746.46 of its 746.46 Å³. An atom's charge is the valence count that the calculation gives it, less the electrons N in its basin. Its radius is that of a sphere of the basin's volume.

| Site | Atoms | Fractional position | Valence | N | Charge (e) | Volume (Å³) | Radius (Å) |
| --- | --- | --- | --- | --- | --- | --- | --- |
| Na1 | 1 | 0.503 0.015 0.677 | 7 | 6.142 | +0.858 | 10.08 | 1.34 |
| Na2 | 1 | 0.235 0.470 0.766 | 7 | 6.143 | +0.857 | 10.13 | 1.34 |
| Na3 | 1 | 0.970 0.932 0.846 | 7 | 6.142 | +0.858 | 10.08 | 1.34 |
| Li | 1 | 0.784 0.578 0.602 | 3 | 2.091 | +0.909 | 4.45 | 1.02 |
| Ga1 | 1 | 0.070 0.157 0.499 | 13 | 12.423 | +0.577 | 21.89 | 1.74 |
| Ga2 | 1 | 0.798 0.468 0.968 | 13 | 12.419 | +0.581 | 25.73 | 1.83 |
| Cu1 | 1 | 0.325 0.665 0.283 | 11 | 10.624 | +0.376 | 17.07 | 1.60 |
| Cu2 | 1 | 0.777 0.562 0.126 | 11 | 10.627 | +0.373 | 16.66 | 1.58 |
| Cu3 | 1 | 0.608 0.225 0.364 | 11 | 10.626 | +0.374 | 16.66 | 1.58 |
| Ag1 | 1 | 0.061 0.108 0.208 | 19 | 18.684 | +0.316 | 25.01 | 1.81 |
| Ag2 | 1 | 0.504 0.001 0.033 | 19 | 18.677 | +0.323 | 24.33 | 1.80 |
| Ag3 | 1 | 0.917 0.824 0.457 | 19 | 18.700 | +0.300 | 21.60 | 1.73 |
| I1 | 1 | 0.313 0.641 0.071 | 7 | 7.404 | -0.404 | 40.67 | 2.13 |
| I2 | 1 | 0.155 0.323 0.312 | 7 | 7.361 | -0.361 | 39.14 | 2.11 |
| I3 | 1 | 0.608 0.212 0.141 | 7 | 7.344 | -0.344 | 40.56 | 2.13 |
| I4 | 1 | 0.699 0.411 0.464 | 7 | 7.476 | -0.476 | 42.04 | 2.16 |
| I5 | 1 | 0.333 0.659 0.887 | 7 | 7.726 | -0.726 | 50.41 | 2.29 |
| I6 | 1 | 0.863 0.731 0.715 | 7 | 7.873 | -0.873 | 53.31 | 2.33 |
| I7 | 1 | 0.063 0.127 0.969 | 7 | 7.492 | -0.492 | 44.92 | 2.21 |
| I8 | 1 | 0.438 0.874 0.376 | 7 | 7.361 | -0.361 | 39.44 | 2.11 |
| I9 | 1 | 0.857 0.730 0.227 | 7 | 7.348 | -0.348 | 39.29 | 2.11 |
| I10 | 1 | 0.401 0.807 0.557 | 7 | 7.718 | -0.718 | 46.22 | 2.23 |
| I11 | 1 | 0.599 0.195 0.798 | 7 | 7.845 | -0.845 | 54.92 | 2.36 |
| I12 | 1 | 0.140 0.291 0.622 | 7 | 7.756 | -0.756 | 51.87 | 2.31 |

For an error bar the charges were found again in r²SCAN with lighter settings: 500 eV, a 3×2×1 mesh, a grid of 64×108×320 points and no rVV10.

```
* Integrated atomic properties
# Integrable properties 1 to 4
# Id   cp   ncp   Name  Z   mult     Volume            Pop             Lap          electrons
  1    1    1      Li   3   --   3.04170424E+01  2.09120832E+00 -1.09533336E-05  2.09208953E+00
  2    2    2      Na   11  --   6.81575610E+01  9.98770556E+00  5.10414244E-02  6.14097239E+00
  3    3    3      Na   11  --   6.84483097E+01  1.02894410E+01  6.11042392E-01  6.14146331E+00
  4    4    4      Na   11  --   6.81023733E+01  1.01074452E+01  2.51510021E-01  6.14065517E+00
  5    5    5      Cu   29  --   1.14644424E+02  2.76764125E+01  4.00542917E-01  1.06141707E+01
  6    6    6      Cu   29  --   1.11959525E+02  2.74621873E+01 -9.51837309E-01  1.06186065E+01
  7    7    7      Cu   29  --   1.11855466E+02  2.74266645E+01 -1.26928553E-01  1.06145496E+01
  8    8    8      Ga   31  --   1.47590730E+02  2.93679129E+01 -1.71697384E-01  1.24167463E+01
  9    9    9      Ga   31  --   1.73330245E+02  2.93925869E+01 -5.19532464E-01  1.24132026E+01
  10   10   10     Ag   47  --   1.68537359E+02  4.51669765E+01  3.89522763E-01  1.86782604E+01
  11   11   11     Ag   47  --   1.64267935E+02  4.53027277E+01  6.41956841E-02  1.86741612E+01
  12   12   12     Ag   47  --   1.45594623E+02  4.53084070E+01 -3.03939610E-01  1.86978398E+01
  13   13   13     I    53  --   2.74685893E+02  5.63967323E+01  8.67451331E-02  7.41221231E+00
  14   14   14     I    53  --   2.64581015E+02  6.25553161E+01 -2.54222898E-01  7.37032752E+00
  15   15   15     I    53  --   2.74067657E+02  8.11762263E+01  2.78720647E-01  7.35079178E+00
  16   16   16     I    53  --   2.83862264E+02  5.08782192E+01  4.44667178E-02  7.47935407E+00
  17   17   17     I    53  --   3.40250626E+02  5.20833996E+01 -2.92441876E-03  7.72774728E+00
  18   18   18     I    53  --   3.59637250E+02  5.46428288E+01 -4.86768787E-01  7.87504050E+00
  19   19   19     I    53  --   3.03193374E+02  5.31289908E+01  8.63823216E-03  7.49570654E+00
  20   20   20     I    53  --   2.66457300E+02  5.13042895E+01  2.12425369E-01  7.36687897E+00
  21   21   21     I    53  --   2.65608263E+02  5.19310389E+01  4.43079429E-01  7.35776070E+00
  22   22   22     I    53  --   3.11754510E+02  5.18460801E+01 -3.66807128E-02  7.71888978E+00
  23   23   23     I    53  --   3.70500653E+02  5.18539413E+01  7.96758001E-02  7.84601276E+00
  24   24   24     I    53  --   3.49872046E+02  5.25588638E+01 -6.70634386E-02  7.75655896E+00
------------------------------------------------------------------------------------------------
  Sum                            5.03737645E+03  9.79935602E+02 -1.91340971E-11  2.23999999E+02
```

critic2 took 7.1 s, reading the grids included, with 16 threads (AMD EPYC).

Then they were found with those settings in the hybrid HSE06.

```
       N       E                     dE             d eps       ncg     rms          rms(c)
DAV:   1    -0.630484432848E+02   -0.63048E+02   -0.29892E+00  1668   0.165E+01    0.183E+00
DAV:   2    -0.631387108979E+02   -0.90268E-01   -0.99235E-01  1400   0.607E+00    0.262E+00
DAV:   3    -0.631423069919E+02   -0.35961E-02   -0.15952E-01  1592   0.215E+00    0.285E+00
DAV:   4    -0.631393410843E+02    0.29659E-02   -0.26719E-02  1692   0.104E+00    0.253E+00
DAV:   5    -0.631386342982E+02    0.70679E-03   -0.61796E-03  1264   0.470E-01    0.205E+00
DAV:   6    -0.631382108201E+02    0.42348E-03   -0.13706E-03   792   0.270E-01    0.160E+00
DAV:   7    -0.631380312361E+02    0.17958E-03   -0.60731E-04   664   0.148E-01    0.123E+00
DAV:   8    -0.631379875161E+02    0.43720E-04   -0.64441E-04   680   0.139E-01    0.994E-01
DAV:   9    -0.631380170130E+02   -0.29497E-04   -0.56641E-04   644   0.122E-01    0.805E-01
DAV:  10    -0.631380641652E+02   -0.47152E-04   -0.39422E-04   608   0.108E-01    0.628E-01
DAV:  11    -0.631381086210E+02   -0.44456E-04   -0.30774E-04   584   0.100E-01    0.491E-01
DAV:  12    -0.631381526905E+02   -0.44070E-04   -0.29875E-04   592   0.880E-02    0.399E-01
DAV:  13    -0.631381887810E+02   -0.36091E-04   -0.22089E-04   584   0.820E-02    0.318E-01
DAV:  14    -0.631382187685E+02   -0.29988E-04   -0.18929E-04   572   0.715E-02
   1 F= -.63138219E+02 E0= -.63138219E+02  d E =-.135687E-35
```

```
* Integrated atomic properties
# Integrable properties 1 to 4
# Id   cp   ncp   Name  Z   mult     Volume            Pop             Lap          electrons
  1    1    1      Li   3   --   3.09821846E+01  2.09931779E+00  1.01318516E-02  2.10000623E+00
  2    2    2      Na   11  --   6.86074284E+01  9.99331859E+00  7.49379202E-02  6.14642611E+00
  3    3    3      Na   11  --   6.89094407E+01  1.02951117E+01  6.73626083E-01  6.14703297E+00
  4    4    4      Na   11  --   6.85440305E+01  1.01131564E+01  2.54893790E-01  6.14631772E+00
  5    5    5      Cu   29  --   1.13732293E+02  2.76853478E+01  4.24084315E-01  1.06259643E+01
  6    6    6      Cu   29  --   1.11229520E+02  2.74735618E+01 -1.10572289E+00  1.06331443E+01
  7    7    7      Cu   29  --   1.11009700E+02  2.74367761E+01 -1.44883565E-01  1.06279839E+01
  8    8    8      Ga   31  --   1.45947245E+02  2.93142825E+01 -1.93026576E-01  1.23627914E+01
  9    9    9      Ga   31  --   1.71994873E+02  2.93489776E+01 -4.03377838E-01  1.23705155E+01
  10   10   10     Ag   47  --   1.68303885E+02  4.51652931E+01  3.67027532E-01  1.86794794E+01
  11   11   11     Ag   47  --   1.64109710E+02  4.53021892E+01  2.58786448E-02  1.86797219E+01
  12   12   12     Ag   47  --   1.45963652E+02  4.53108430E+01 -2.54777929E-01  1.87083267E+01
  13   13   13     I    53  --   2.75597237E+02  5.64045113E+01  3.23283113E-01  7.41693880E+00
  14   14   14     I    53  --   2.65200475E+02  6.25513615E+01 -3.62594251E-01  7.36320408E+00
  15   15   15     I    53  --   2.74275636E+02  8.11742635E+01  5.91709651E-01  7.34499525E+00
  16   16   16     I    53  --   2.84768222E+02  5.08961684E+01 -2.24720214E-02  7.49490456E+00
  17   17   17     I    53  --   3.40713309E+02  5.20961599E+01  1.46323752E-02  7.74069055E+00
  18   18   18     I    53  --   3.59135995E+02  5.46372807E+01 -5.15687735E-01  7.86869168E+00
  19   19   19     I    53  --   3.03573456E+02  5.31409762E+01 -7.74233938E-02  7.50491513E+00
  20   20   20     I    53  --   2.66928470E+02  5.13053060E+01  2.27481208E-01  7.36359656E+00
  21   21   21     I    53  --   2.66344389E+02  5.19274823E+01  2.09097588E-01  7.35071869E+00
  22   22   22     I    53  --   3.11516844E+02  5.18488076E+01 -3.92751600E-02  7.71915038E+00
  23   23   23     I    53  --   3.70112170E+02  5.18491405E+01 -2.77155097E-02  7.84140413E+00
  24   24   24     I    53  --   3.49876279E+02  5.25657433E+01 -4.98272012E-02  7.76307837E+00
------------------------------------------------------------------------------------------------
  Sum                            5.03737645E+03  9.79935377E+02  2.35192282E-11  2.23999999E+02
```

The error bar is the root of the sum of the squares of the two changes in each element's mean. It covers the settings and the choice between these two functionals, and not the choice of how to divide space.

| Element | First run (e) | Lighter settings (e) | HSE06 (e) | ± |
| --- | --- | --- | --- | --- |
| Na | +0.858 | +0.859 | +0.853 | 0.006 |
| Li | +0.909 | +0.908 | +0.900 | 0.008 |
| Ga | +0.579 | +0.585 | +0.633 | 0.049 |
| Cu | +0.374 | +0.384 | +0.371 | 0.016 |
| Ag | +0.313 | +0.317 | +0.311 | 0.007 |
| I | -0.559 | -0.563 | -0.564 | 0.005 |

Hirshfeld's rule divides space otherwise. It shares the density at each point among the atoms in proportion to their free, neutral densities, and usually gives smaller charges. Here it was applied to the smooth valence density of the first run.

```
* Integrated atomic properties
# Integrable properties 1 to 4
# Id   cp   ncp   Name  Z   mult     Volume            Pop             Lap          electrons
  1    1    1      Li   3   --   1.23651333E+02  2.92980851E+00  1.42072117E+00  2.89256758E+00
  2    2    2      Na   11  --   1.60761090E+02  1.09390839E+01  1.03803446E+00  6.83381436E+00
  3    3    3      Na   11  --   1.63808489E+02  1.09545689E+01  1.03415334E+00  6.83148429E+00
  4    4    4      Na   11  --   1.64755989E+02  1.08373010E+01  1.09099360E+00  6.84195124E+00
  5    5    5      Cu   29  --   1.43046982E+02  2.89813655E+01 -3.43325761E-01  1.09128400E+01
  6    6    6      Cu   29  --   1.39040065E+02  2.84263379E+01 -3.70009234E-01  1.09133977E+01
  7    7    7      Cu   29  --   1.36778422E+02  2.95059411E+01 -3.61825772E-01  1.09108145E+01
  8    8    8      Ga   31  --   1.87442729E+02  3.00284585E+01  8.61633340E-01  1.28680071E+01
  9    9    9      Ga   31  --   2.18398756E+02  3.22209606E+01  7.48979834E-01  1.28243396E+01
  10   10   10     Ag   47  --   1.91569824E+02  6.24036946E+01 -3.10089025E-01  1.88728680E+01
  11   11   11     Ag   47  --   1.87433764E+02  4.63147930E+01 -3.37987561E-01  1.88627755E+01
  12   12   12     Ag   47  --   1.65479588E+02  4.52204851E+01 -3.60168358E-01  1.88524745E+01
  13   13   13     I    53  --   2.44428298E+02  5.18830527E+01  6.94867259E-02  7.11124429E+00
  14   14   14     I    53  --   2.38885011E+02  5.16626077E+01  3.10793014E-01  7.09226478E+00
  15   15   15     I    53  --   2.47539799E+02  5.19365018E+01  2.81351003E-01  7.12020650E+00
  16   16   16     I    53  --   2.45529085E+02  5.17050607E+01 -3.58673275E-01  7.08413075E+00
  17   17   17     I    53  --   2.71606423E+02  5.13067798E+01 -8.21743530E-01  7.18687016E+00
  18   18   18     I    53  --   2.68717446E+02  5.13853639E+01 -1.09595970E+00  7.16409470E+00
  19   19   19     I    53  --   2.59021885E+02  5.52680989E+01 -2.77946181E-01  7.14248841E+00
  20   20   20     I    53  --   2.40475232E+02  5.16931104E+01  2.21782585E-01  7.10662600E+00
  21   21   21     I    53  --   2.40372286E+02  5.14159863E+01  3.48342686E-01  7.08764971E+00
  22   22   22     I    53  --   2.51259166E+02  5.36416160E+01 -7.88570903E-01  7.17357987E+00
  23   23   23     I    53  --   2.80739872E+02  5.16712592E+01 -9.40565082E-01  7.20232037E+00
  24   24   24     I    53  --   2.66634910E+02  5.20034749E+01 -1.05940737E+00  7.11119125E+00
------------------------------------------------------------------------------------------------
  Sum                            5.03737645E+03  9.64335711E+02 -4.07782696E-10  2.24000001E+02
```

critic2 took 13.4 s, reading the grids included, with 16 threads (AMD EPYC).

| Element | Valence | Mean N | Hirshfeld charge (e) | Bader charge (e) |
| --- | --- | --- | --- | --- |
| Na | 7 | 6.836 | +0.164 | +0.858 |
| Li | 3 | 2.893 | +0.107 | +0.909 |
| Ga | 13 | 12.846 | +0.154 | +0.579 |
| Cu | 11 | 10.912 | +0.088 | +0.374 |
| Ag | 19 | 18.863 | +0.137 | +0.313 |
| I | 7 | 7.132 | -0.132 | -0.559 |

The nominal charges are oxidation states that were assumed with the composition, and not calculated, so they need not be this structure's. Against them the mean Bader charges are Na +0.86 for +1 (86%), Li +0.91 for +1 (91%), Ga +0.58 for +1 (58%), Cu +0.37 for +1 (37%), Ag +0.31 for +1 (31%) and I -0.56 for -1 (56%).

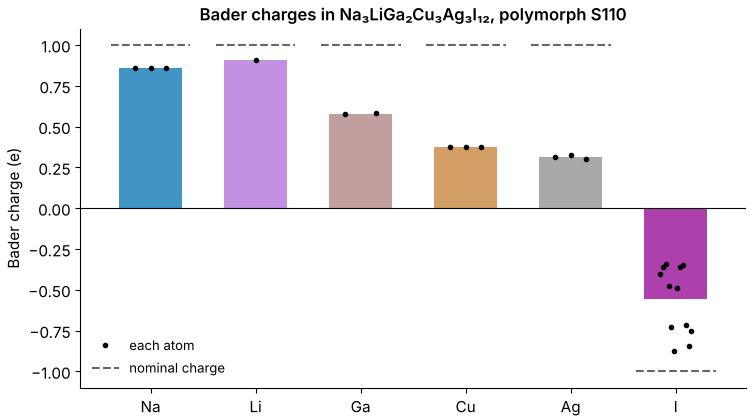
The Bader charge of each atom (dots) and each element's mean (bars), with the assumed nominal charges (dashed).

Neighbours are pairs with no third atom in the sphere that they span, and within 1.2 times either atom's nearest distance, with each distance scaled by the two covalent radii. A contact with under a fifth of the density of the densest one between the same elements is left out, as is one whose line dips twice. Along each pair's straight line the density of all electrons was interpolated, and its least value found. That lies close to the bond critical point of an unbent bond. It is low where closed shells touch, and higher where electrons are shared. Its place divides the distance into two radii.

| Pair | Distance (Å) | In the cell | Least density (e/Å³) | First radius (Å) | Second radius (Å) |
| --- | --- | --- | --- | --- | --- |
| Cu2–I3 | 2.591 | 1 | 0.376 | 1.11 | 1.48 |
| Cu3–I8 | 2.592 | 1 | 0.377 | 1.11 | 1.48 |
| Cu1–I2 | 2.608 | 1 | 0.365 | 1.12 | 1.49 |
| Cu2–I9 | 2.608 | 1 | 0.364 | 1.12 | 1.49 |
| Cu1–I9 | 2.609 | 1 | 0.365 | 1.12 | 1.49 |
| Cu1–I9 | 2.612 | 1 | 0.362 | 1.12 | 1.49 |
| Cu2–I1 | 2.613 | 1 | 0.361 | 1.12 | 1.49 |
| Cu1–I8 | 2.615 | 1 | 0.356 | 1.12 | 1.49 |
| Cu2–I1 | 2.623 | 1 | 0.352 | 1.13 | 1.50 |
| Cu3–I2 | 2.625 | 1 | 0.354 | 1.13 | 1.50 |
| Cu3–I2 | 2.627 | 1 | 0.352 | 1.13 | 1.50 |
| Cu3–I4 | 2.645 | 1 | 0.339 | 1.14 | 1.51 |
| Ga1–Ag3 | 2.621 | 1 | 0.317 | 1.26 | 1.36 |
| Ag2–I1 | 2.790 | 1 | 0.328 | 1.28 | 1.51 |
| Ag1–I3 | 2.808 | 1 | 0.318 | 1.29 | 1.52 |
| Ag1–I9 | 2.812 | 1 | 0.316 | 1.29 | 1.52 |
| Ag2–I7 | 2.818 | 1 | 0.311 | 1.30 | 1.52 |
| Ag1–I3 | 2.830 | 1 | 0.305 | 1.30 | 1.53 |
| Ag2–I7 | 2.835 | 1 | 0.300 | 1.30 | 1.53 |
| Ag1–I2 | 2.836 | 1 | 0.302 | 1.30 | 1.53 |
| Ag2–I3 | 2.889 | 1 | 0.272 | 1.33 | 1.56 |
| Ag3–I8 | 2.915 | 1 | 0.265 | 1.34 | 1.57 |
| Ag3–I8 | 2.928 | 1 | 0.258 | 1.35 | 1.58 |
| Ag3–I4 | 3.033 | 1 | 0.204 | 1.40 | 1.64 |
| Ag3–I10 | 3.164 | 1 | 0.165 | 1.46 | 1.71 |
| Ag3–I10 | 3.226 | 1 | 0.147 | 1.48 | 1.74 |
| Ga1–I12 | 2.963 | 1 | 0.230 | 1.30 | 1.66 |
| Ga1–I4 | 3.000 | 1 | 0.215 | 1.32 | 1.68 |
| Ga1–I4 | 3.025 | 1 | 0.206 | 1.33 | 1.69 |
| Ga2–I5 | 3.061 | 1 | 0.192 | 1.35 | 1.71 |
| Ga2–I7 | 3.162 | 1 | 0.162 | 1.39 | 1.77 |
| Ga2–I1 | 3.276 | 1 | 0.131 | 1.47 | 1.80 |
| Ga2–I5 | 3.414 | 1 | 0.105 | 1.54 | 1.88 |
| Ga2–I7 | 3.545 | 1 | 0.085 | 1.63 | 1.91 |
| Na1–I11 | 3.070 | 1 | 0.084 | 1.17 | 1.90 |
| Na2–I5 | 3.081 | 1 | 0.080 | 1.17 | 1.91 |
| Na2–I11 | 3.093 | 2 | 0.077 | 1.18 | 1.92 |
| Na1–I10 | 3.119 | 1 | 0.073 | 1.19 | 1.93 |
| Na3–I5 | 3.128 | 1 | 0.073 | 1.19 | 1.94 |
| Na3–I5 | 3.145 | 1 | 0.068 | 1.20 | 1.95 |
| Na3–I11 | 3.145 | 1 | 0.068 | 1.20 | 1.95 |
| Na3–I11 | 3.147 | 1 | 0.068 | 1.20 | 1.95 |
| Na3–I7 | 3.147 | 1 | 0.069 | 1.16 | 1.98 |
| Na2–I6 | 3.167 | 1 | 0.065 | 1.20 | 1.96 |
| Na2–I6 | 3.168 | 1 | 0.065 | 1.20 | 1.96 |
| Na1–I6 | 3.175 | 1 | 0.064 | 1.21 | 1.97 |
| Na1–I6 | 3.177 | 1 | 0.064 | 1.21 | 1.97 |
| Na1–I12 | 3.263 | 1 | 0.053 | 1.21 | 2.06 |
| Na1–I12 | 3.269 | 1 | 0.052 | 1.21 | 2.06 |
| Na3–I6 | 3.328 | 1 | 0.045 | 1.23 | 2.10 |
| Na2–I12 | 3.543 | 1 | 0.029 | 1.31 | 2.23 |
| Li–I6 | 2.815 | 1 | 0.083 | 0.87 | 1.94 |
| Li–I10 | 2.959 | 1 | 0.061 | 0.89 | 2.07 |
| Li–I10 | 2.986 | 1 | 0.058 | 0.90 | 2.09 |
| Li–I12 | 3.089 | 1 | 0.046 | 0.93 | 2.16 |
| Li–I12 | 3.104 | 1 | 0.044 | 0.93 | 2.17 |
| Li–I4 | 3.377 | 1 | 0.025 | 1.05 | 2.33 |

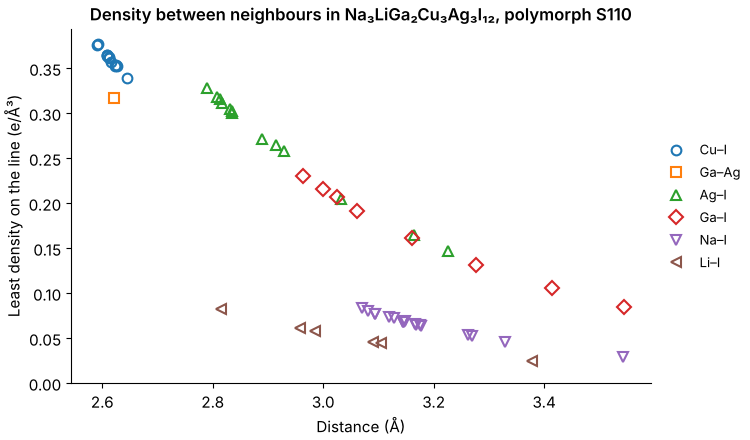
The least electron density on the straight line between each pair of neighbours, against their distance.

This is the density in e/Å³ along the densest contact of each pair of elements, against the share of the way from the first atom to the second.

| Share | Cu–I, 2.59 Å | Ga–Ag, 2.62 Å | Ag–I, 2.79 Å | Ga–I, 2.96 Å | Na–I, 3.07 Å | Li–I, 2.82 Å |
| --- | --- | --- | --- | --- | --- | --- |
| 0.15 | 20.4 | 20.1 | 15.9 | 12.4 | 4.79 | 1.14 |
| 0.20 | 6.92 | 5.85 | 8.2 | 3.18 | 1.43 | 0.323 |
| 0.25 | 2.42 | 1.96 | 3.45 | 1.05 | 0.446 | 0.119 |
| 0.30 | 1.01 | 0.885 | 1.46 | 0.487 | 0.163 | 0.0827 |
| 0.35 | 0.544 | 0.53 | 0.696 | 0.304 | 0.0899 | 0.0939 |
| 0.40 | 0.396 | 0.386 | 0.412 | 0.241 | 0.0882 | 0.126 |
| 0.45 | 0.381 | 0.327 | 0.331 | 0.232 | 0.118 | 0.176 |
| 0.50 | 0.433 | 0.32 | 0.346 | 0.262 | 0.173 | 0.252 |
| 0.55 | 0.539 | 0.376 | 0.424 | 0.335 | 0.26 | 0.363 |
| 0.60 | 0.71 | 0.549 | 0.568 | 0.459 | 0.392 | 0.523 |
| 0.65 | 0.99 | 0.98 | 0.799 | 0.658 | 0.592 | 0.763 |
| 0.70 | 1.59 | 2.02 | 1.23 | 1 | 0.912 | 1.19 |
| 0.75 | 3.5 | 4.52 | 2.48 | 1.9 | 1.65 | 2.38 |
| 0.80 | 10.2 | 9.8 | 7.27 | 5.43 | 4.55 | 6.97 |
| 0.85 | 28 | 17.2 | 22.9 | 18.9 | 16.6 | 22.3 |

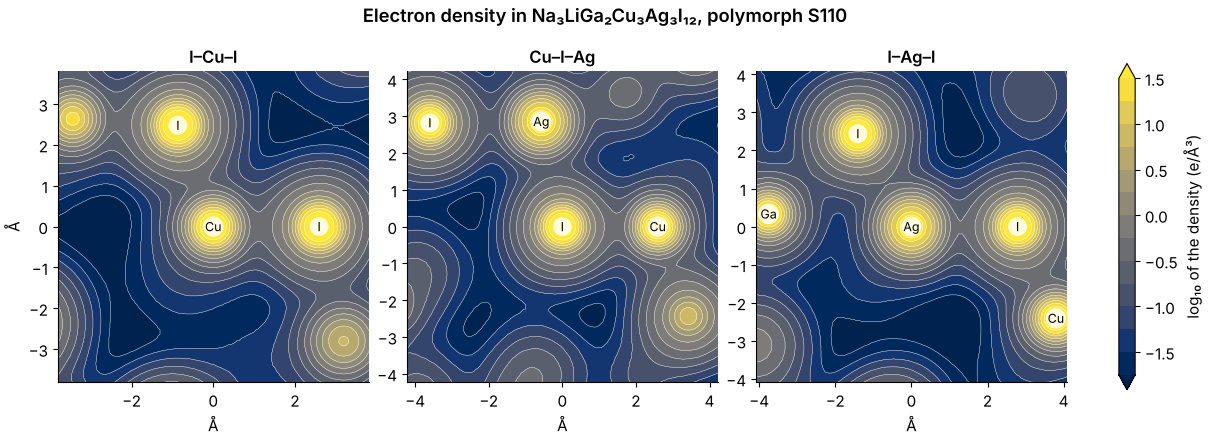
The density of all electrons in planes through I–Cu–I, Cu–I–Ag and I–Ag–I, with contours a quarter of a decade apart. Atoms within 0.35 Å of a plane are labelled.

The electron localisation function, ELF, is near 1 where electrons pair, 0.5 in a uniform gas, and near 0 between closed shells. It was found from the smooth valence orbitals on a grid of 28×48×140 points, so it is only qualitative near a nucleus, and means nothing inside the cores. These are its values along the same lines.

| Share | Cu–I | Ga–Ag | Ag–I | Ga–I | Na–I | Li–I |
| --- | --- | --- | --- | --- | --- | --- |
| 0.25 | 0.16 | 0.21 | 0.54 | 0.21 | 0.26 | 0.00 |
| 0.30 | 0.17 | 0.27 | 0.39 | 0.20 | 0.06 | 0.02 |
| 0.35 | 0.14 | 0.30 | 0.22 | 0.23 | 0.02 | 0.17 |
| 0.40 | 0.17 | 0.38 | 0.15 | 0.33 | 0.09 | 0.57 |
| 0.45 | 0.36 | 0.37 | 0.19 | 0.42 | 0.43 | 0.81 |
| 0.50 | 0.60 | 0.27 | 0.39 | 0.58 | 0.76 | 0.85 |
| 0.55 | 0.78 | 0.21 | 0.67 | 0.74 | 0.85 | 0.88 |
| 0.60 | 0.86 | 0.23 | 0.83 | 0.82 | 0.88 | 0.89 |
| 0.65 | 0.88 | 0.33 | 0.87 | 0.86 | 0.89 | 0.89 |
| 0.70 | 0.86 | 0.47 | 0.88 | 0.86 | 0.89 | 0.88 |
| 0.75 | 0.83 | 0.58 | 0.85 | 0.84 | 0.86 | 0.85 |

| Pair | Mean ELF where the density is least |
| --- | --- |
| Cu–I | 0.25 |
| Ga–Ag | 0.31 |
| Ag–I | 0.18 |
| Ga–I | 0.28 |
| Na–I | 0.03 |
| Li–I | 0.01 |

Its maxima above 0.6 that lie over 0.45 Å from every nucleus mark bonding pairs, lone pairs, or the closed outer shell of an anion or a cation. One this close to a heavy atom can lie inside its core. In a void with almost no density the function is unreliable. Those over 0.5 Å beyond the nearest atom's covalent radius aren't listed. This is the highest beside each site.

| Nearest site | ELF | Fractional position | Distance (Å) | Next nearest | Its distance (Å) |
| --- | --- | --- | --- | --- | --- |
| I7 | 0.91 | 0.036 0.062 0.929 | 1.04 | Na3 | 2.11 |
| I1 | 0.91 | 0.286 0.562 0.036 | 0.99 | Ga2 | 2.58 |
| I12 | 0.90 | 0.357 0.375 0.614 | 1.01 | Li | 2.10 |
| I10 | 0.90 | 0.464 0.917 0.586 | 1.03 | Na1 | 2.20 |
| I5 | 0.90 | 0.286 0.583 0.850 | 1.00 | Na2 | 2.09 |
| I6 | 0.89 | 0.000 0.667 0.736 | 1.01 | Na2 | 2.18 |
| I8 | 0.89 | 0.571 0.833 0.400 | 0.93 | Ag3 | 2.03 |
| I11 | 0.89 | 0.714 0.125 0.821 | 1.00 | Na3 | 2.18 |
| I2 | 0.89 | 0.107 0.250 0.279 | 0.93 | Ag1 | 1.91 |
| I4 | 0.89 | 0.714 0.438 0.507 | 1.00 | Li | 2.39 |
| I3 | 0.89 | 0.571 0.146 0.107 | 0.90 | Ag2 | 1.99 |
| I9 | 0.89 | 0.821 0.667 0.193 | 0.91 | Cu2 | 1.71 |
| Ag3 | 0.62 | 0.000 0.812 0.443 | 0.52 | I8 | 2.42 |
| Ag1 | 0.62 | 0.964 0.125 0.200 | 0.52 | I3 | 2.33 |
| Ag2 | 0.62 | 0.607 0.021 0.021 | 0.52 | I7 | 2.30 |

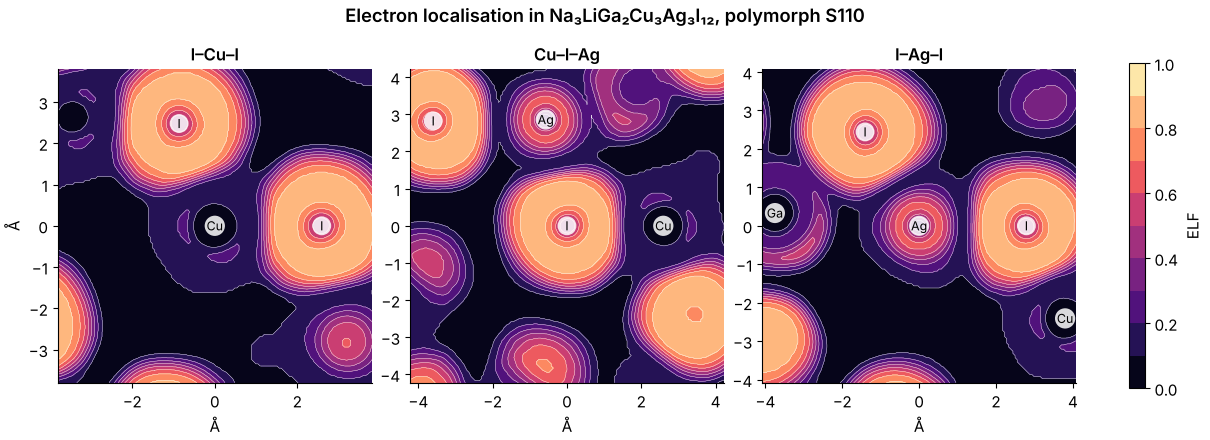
The electron localisation function of the valence electrons in planes through I–Cu–I, Cu–I–Ag and I–Ag–I. Atoms within 0.35 Å of a plane are labelled, and values inside their cores mean nothing. Any specks or ragged edges where the density is low are numerical noise.

VASP averages an electron's electrostatic energy in the smooth density over a small sphere round each nucleus. Between atoms of one element, a lower energy tends to bind the core electrons more tightly. It isn't a core level, which also feels exchange and correlation, and the true shape of the atom's own shells inside its sphere. So calculated core levels can split by more or less. These are VASP's values in eV, with the atoms in order of atomic number.

```
 average (electrostatic) potential at core
       1 -43.7881       2 -51.1365       3 -50.9734       4 -50.8482       5 -60.5424
       6 -60.3778       7 -60.6553       8-118.1041       9-117.6100      10 -95.6679
      11 -95.4922      12 -96.1126      13 -97.7999      14 -98.1881      15 -97.7987
      16 -98.2303      17 -97.0495      18 -97.3772      19 -97.4257      20 -98.0973
      21 -98.1338      22 -97.5159      23 -97.0460      24 -97.8006
```

| Site | Energy at the core (eV) | Below the element's mean (eV) | Madelung potential of the Bader charges (V) | Of the nominal charges (V) |
| --- | --- | --- | --- | --- |
| Na1 | -51.136 | +0.15 | -5.57 | -7.93 |
| Na2 | -50.973 | -0.01 | -6.27 | -9.16 |
| Na3 | -50.848 | -0.14 | -6.79 | -9.83 |
| Li | -43.788 | 0.00 | -6.18 | -7.90 |
| Ga1 | -118.104 | +0.25 | -3.15 | -4.37 |
| Ga2 | -117.610 | -0.25 | -5.15 | -8.82 |
| Cu1 | -60.542 | +0.02 | -3.79 | -8.65 |
| Cu2 | -60.378 | -0.15 | -4.14 | -9.42 |
| Cu3 | -60.655 | +0.13 | -3.18 | -7.28 |
| Ag1 | -95.668 | -0.09 | -3.24 | -7.81 |
| Ag2 | -95.492 | -0.27 | -3.91 | -9.15 |
| Ag3 | -96.113 | +0.36 | -1.79 | -4.99 |
| I1 | -97.800 | +0.09 | +2.58 | +7.95 |
| I2 | -98.188 | +0.48 | +2.99 | +9.78 |
| I3 | -97.799 | +0.09 | +2.09 | +8.30 |
| I4 | -98.230 | +0.53 | +4.37 | +9.66 |
| I5 | -97.049 | -0.66 | +5.09 | +5.77 |
| I6 | -97.377 | -0.33 | +8.00 | +7.53 |
| I7 | -97.426 | -0.28 | +2.96 | +6.44 |
| I8 | -98.097 | +0.39 | +3.19 | +10.33 |
| I9 | -98.134 | +0.43 | +2.59 | +9.17 |
| I10 | -97.516 | -0.19 | +6.64 | +9.44 |
| I11 | -97.046 | -0.66 | +6.80 | +6.25 |
| I12 | -97.801 | +0.10 | +7.23 | +8.29 |

The Madelung potentials are Ewald sums over point charges at the other nuclei. A higher one binds electrons more tightly, but it leaves out the atom's own charge and the shapes of its neighbours, so it need not follow small shifts. Their energy, E = ½ Σ qV, is -1.43 eV per atom with the Bader charges and -4.05 with the nominal ones.

## Thermal conductivity of the lattice of polymorph S110

The phonons here are calculated in the learned interatomic potential that was used for the structure search.

Phonons carry heat in two ways. Each mode travels as a particle until it is scattered, which gives κ = Σ c·v·v·τ/V from its heat capacity c, group velocity v and lifetime τ. Where branches lie closer together than their widths, heat also passes between them like a wave. That second part, the coherence, comes from the terms of the Green–Kubo formula that join two different branches at one wave vector, each weighted by a Lorentzian of their difference in frequency with the sum of their widths. It is negligible in simple crystals, but its share grows with temperature, and it can dominate in large or soft cells. Both need the modes' widths, and so the cubic part of the energy.

### Polymorph S110

The structure (24 atoms in the primitive cell) is at rest in the potential, and its harmonic constants come from a supercell of 1488 atoms.

#### How anharmonic it is

Six supercells were drawn at each temperature from the harmonic phonons' own distribution of displacements, with zero-point motion and without modes under 0.3 THz. The measure is the rms of the force that the harmonic constants miss, over the rms of the whole force. The test's supercell is smaller than the phonons', and has harmonic constants of its own. Perturbation theory is taken here to be rough where that passes 0.4.

| T (K) | All atoms | Li | Na | Cu | Ga | Ag | I |
| --- | --- | --- | --- | --- | --- | --- | --- |
| 100 | 0.307 | 0.473 | 0.219 | 0.330 | 0.289 | 0.385 | 0.285 |
| 300 | 0.460 | 0.611 | 0.413 | 0.469 | 0.553 | 0.545 | 0.421 |
| 600 | 0.621 | 0.713 | 0.568 | 0.622 | 0.632 | 0.739 | 0.583 |

#### Third-order force constants

Each atom of the primitive cell was moved by ±0.03 Å along each axis, together with each atom within 6.66 Å of it, in a supercell of 168 atoms. That took 31,608 supercells. From the force F on a third atom, Φ = −[F(+,+) − F(+,−) − F(−,+) + F(−,−)]/(4h²), where h is the step. The constants were kept for the 15,648 ordered sets of three atoms, the first in the primitive cell, that all lie within that range of one another. They should not depend on the order of the three, and averaging over the orders changed them by 2.52%. They should also sum to zero over any one atom, since moving the whole crystal costs nothing. The cut-off breaks that rule slightly, and restoring it changed them by 1.42%.

#### Widths

A mode decays into two others, or merges with one, at a rate given by the golden rule, and its width is that rate over 2π. The sum runs over a mesh of 336 wave vectors, of which 170 are distinct, with tetrahedra for the conservation of energy. Natural isotopes add a width that doesn't depend on temperature. Widths here are full widths in THz, and a lifetime is τ = 1/(2π × width). These are the optical modes at Γ. The rule fails for a mode that is wider than its frequency, and overstates the isotopes' width in a flat branch. No separate long-range electric term is added to the phonons, so the splitting of longitudinal from transverse optical modes is missing at Γ and rough near it.

| Mode | THz | Width at 100 K | 300 K | 600 K | From isotopes | Lifetime at 300 K (ps) |
| --- | --- | --- | --- | --- | --- | --- |
| 4 | 0.40 | 0.0282 | 0.0890 | 0.1788 | 0.0000 | 1.79 |
| 5 | 0.50 | 0.0055 | 0.0175 | 0.0352 | 0.0000 | 9.10 |
| 6 | 0.53 | 0.0173 | 0.0562 | 0.1134 | 0.0000 | 2.83 |
| 7 | 0.56 | 0.0048 | 0.0160 | 0.0324 | 0.0000 | 9.93 |
| 8 | 0.63 | 0.0278 | 0.0884 | 0.1779 | 0.0000 | 1.80 |
| 9 | 0.72 | 0.0276 | 0.0883 | 0.1777 | 0.0000 | 1.80 |
| 10 | 0.83 | 0.0197 | 0.0636 | 0.1282 | 0.0000 | 2.50 |
| 11 | 0.87 | 0.1061 | 0.3351 | 0.6736 | 0.0001 | 0.475 |
| 12 | 0.91 | 0.0319 | 0.1023 | 0.2059 | 0.0000 | 1.56 |
| 13 | 0.96 | 0.0166 | 0.0554 | 0.1121 | 0.0000 | 2.87 |
| 14 | 0.97 | 0.0130 | 0.0419 | 0.0843 | 0.0000 | 3.80 |
| 15 | 1.04 | 0.0212 | 0.0682 | 0.1373 | 0.0000 | 2.33 |
| 16 | 1.07 | 0.0153 | 0.0497 | 0.1002 | 0.0000 | 3.20 |
| 17 | 1.11 | 0.0164 | 0.0524 | 0.1054 | 0.0000 | 3.04 |
| 18 | 1.17 | 0.0271 | 0.0851 | 0.1710 | 0.0001 | 1.87 |
| 19 | 1.19 | 0.0152 | 0.0500 | 0.1009 | 0.0001 | 3.17 |
| 20 | 1.27 | 0.0255 | 0.0872 | 0.1769 | 0.0000 | 1.82 |
| 21 | 1.27 | 0.0265 | 0.0919 | 0.1866 | 0.0001 | 1.73 |
| 22 | 1.35 | 0.0245 | 0.0771 | 0.1548 | 0.0000 | 2.06 |
| 23 | 1.41 | 0.0303 | 0.0985 | 0.1987 | 0.0001 | 1.61 |
| 24 | 1.48 | 0.0714 | 0.2534 | 0.5162 | 0.0000 | 0.628 |
| 25 | 1.54 | 0.0265 | 0.0865 | 0.1746 | 0.0000 | 1.84 |
| 26 | 1.59 | 0.0354 | 0.1128 | 0.2271 | 0.0000 | 1.41 |
| 27 | 1.63 | 0.0392 | 0.1217 | 0.2443 | 0.0000 | 1.31 |
| 28 | 1.67 | 0.0478 | 0.1501 | 0.3018 | 0.0000 | 1.06 |
| 29 | 1.81 | 0.0255 | 0.0815 | 0.1640 | 0.0000 | 1.95 |
| 30 | 1.87 | 0.0551 | 0.1675 | 0.3355 | 0.0000 | 0.950 |
| 31 | 2.02 | 0.1118 | 0.3380 | 0.6765 | 0.0001 | 0.471 |
| 32 | 2.18 | 0.0870 | 0.2722 | 0.5469 | 0.0006 | 0.583 |
| 33 | 2.24 | 0.1163 | 0.3568 | 0.7154 | 0.0003 | 0.446 |
| 34 | 2.33 | 0.1292 | 0.3907 | 0.7822 | 0.0006 | 0.407 |
| 35 | 2.35 | 0.0784 | 0.2450 | 0.4922 | 0.0002 | 0.649 |
| 36 | 2.44 | 0.0850 | 0.2621 | 0.5258 | 0.0001 | 0.607 |
| 37 | 2.63 | 0.1030 | 0.3215 | 0.6455 | 0.0003 | 0.495 |
| 38 | 2.71 | 0.1679 | 0.5143 | 1.0308 | 0.0004 | 0.309 |
| 39 | 2.73 | 0.1636 | 0.5015 | 1.0054 | 0.0005 | 0.317 |
| 40 | 2.84 | 0.1680 | 0.5010 | 1.0016 | 0.0010 | 0.317 |
| 41 | 2.89 | 0.1346 | 0.4136 | 0.8292 | 0.0004 | 0.384 |
| 42 | 3.08 | 0.1403 | 0.4255 | 0.8520 | 0.0005 | 0.374 |
| 43 | 3.13 | 0.2130 | 0.6338 | 1.2668 | 0.0002 | 0.251 |
| 44 | 3.18 | 0.1532 | 0.4583 | 0.9164 | 0.0003 | 0.347 |
| 45 | 3.27 | 0.1485 | 0.4455 | 0.8912 | 0.0002 | 0.357 |
| 46 | 3.31 | 0.0896 | 0.2668 | 0.5332 | 0.0002 | 0.596 |
| 47 | 3.47 | 0.1358 | 0.3988 | 0.7960 | 0.0030 | 0.396 |
| 48 | 3.49 | 0.1015 | 0.3029 | 0.6057 | 0.0006 | 0.524 |
| 49 | 3.49 | 0.1008 | 0.3087 | 0.6188 | 0.0006 | 0.515 |
| 50 | 3.55 | 0.1329 | 0.4057 | 0.8131 | 0.0058 | 0.387 |
| 51 | 3.66 | 0.0969 | 0.2886 | 0.5769 | 0.0006 | 0.550 |
| 52 | 3.75 | 0.1164 | 0.3415 | 0.6816 | 0.0005 | 0.465 |
| 53 | 3.78 | 0.1173 | 0.3512 | 0.7026 | 0.0027 | 0.450 |
| 54 | 3.82 | 0.0774 | 0.2277 | 0.4547 | 0.0012 | 0.695 |
| 55 | 3.93 | 0.1084 | 0.3141 | 0.6260 | 0.0013 | 0.505 |
| 56 | 3.97 | 0.0586 | 0.1691 | 0.3371 | 0.0054 | 0.912 |
| 57 | 4.01 | 0.0850 | 0.2511 | 0.5017 | 0.0011 | 0.631 |
| 58 | 4.04 | 0.0651 | 0.1860 | 0.3701 | 0.0041 | 0.837 |
| 59 | 4.07 | 0.0891 | 0.2555 | 0.5087 | 0.0005 | 0.622 |
| 60 | 4.14 | 0.0799 | 0.2287 | 0.4552 | 0.0007 | 0.694 |
| 61 | 4.17 | 0.1288 | 0.3969 | 0.7965 | 0.0008 | 0.400 |
| 62 | 4.21 | 0.0803 | 0.2461 | 0.4934 | 0.0001 | 0.646 |
| 63 | 4.25 | 0.0867 | 0.2472 | 0.4920 | 0.0023 | 0.638 |
| 64 | 4.30 | 0.0915 | 0.2691 | 0.5372 | 0.0018 | 0.588 |
| 65 | 4.35 | 0.5340 | 1.6916 | 3.4035 | 0.0030 | 0.0939 |
| 66 | 4.35 | 0.0809 | 0.2290 | 0.4554 | 0.0094 | 0.668 |
| 67 | 4.41 | 0.0705 | 0.2174 | 0.4361 | 0.0003 | 0.731 |
| 68 | 4.74 | 0.0912 | 0.2760 | 0.5529 | 0.0000 | 0.577 |
| 69 | 4.99 | 0.1417 | 0.4042 | 0.8044 | 0.0002 | 0.394 |
| 70 | 5.29 | 0.2290 | 0.6535 | 1.3006 | 0.0014 | 0.243 |
| 71 | 6.21 | 0.6216 | 1.6847 | 3.3338 | 0.0275 | 0.0930 |
| 72 | 7.28 | 0.1064 | 0.2749 | 0.5409 | 0.0865 | 0.440 |

Over the whole mesh at 300 K, with the branches numbered by frequency and the means weighted by heat capacity:

| Branch | Mean THz | Heat capacity (kJ/(m³ K)) | Mean speed (km/s) | Mean width (THz) | Particle conductivity (mW/(m K)) |
| --- | --- | --- | --- | --- | --- |
| 1 | 0.55 | 18.5 | 0.413 | 0.0470 | 15.7 |
| 2 | 0.61 | 18.5 | 0.466 | 0.0552 | 17.1 |
| 3 | 0.68 | 18.5 | 0.403 | 0.0472 | 11.4 |
| 4 | 0.72 | 18.5 | 0.410 | 0.0536 | 7.4 |
| 5 | 0.77 | 18.5 | 0.364 | 0.0436 | 5.1 |
| 6 | 0.81 | 18.5 | 0.368 | 0.0496 | 5.0 |
| 7 | 0.87 | 18.5 | 0.355 | 0.0536 | 3.4 |
| 8 | 0.91 | 18.5 | 0.342 | 0.0600 | 2.8 |
| 9 | 0.95 | 18.5 | 0.334 | 0.0636 | 2.0 |
| 10 | 1.00 | 18.5 | 0.316 | 0.0739 | 2.1 |
| 11 | 1.04 | 18.5 | 0.333 | 0.0681 | 2.2 |
| 12 | 1.09 | 18.5 | 0.336 | 0.0796 | 1.9 |
| 13 | 1.13 | 18.5 | 0.326 | 0.0700 | 2.1 |
| 14 | 1.18 | 18.5 | 0.323 | 0.0808 | 1.7 |
| 15 | 1.21 | 18.5 | 0.338 | 0.0855 | 1.7 |
| 16 | 1.25 | 18.5 | 0.336 | 0.0927 | 1.6 |
| 17 | 1.29 | 18.5 | 0.342 | 0.0888 | 1.9 |
| 18 | 1.33 | 18.5 | 0.295 | 0.0921 | 1.5 |
| 19 | 1.37 | 18.5 | 0.311 | 0.0935 | 1.7 |
| 20 | 1.41 | 18.5 | 0.293 | 0.0931 | 1.3 |
| 21 | 1.45 | 18.5 | 0.340 | 0.0952 | 1.7 |
| 22 | 1.50 | 18.5 | 0.328 | 0.1148 | 1.4 |
| 23 | 1.55 | 18.5 | 0.382 | 0.1231 | 1.5 |
| 24 | 1.61 | 18.5 | 0.366 | 0.1188 | 1.6 |
| 25 | 1.70 | 18.4 | 0.434 | 0.1293 | 2.3 |
| 26 | 1.76 | 18.4 | 0.381 | 0.1484 | 1.5 |
| 27 | 1.82 | 18.4 | 0.464 | 0.1838 | 1.7 |
| 28 | 1.89 | 18.4 | 0.441 | 0.1938 | 1.6 |
| 29 | 1.97 | 18.4 | 0.419 | 0.1933 | 1.3 |
| 30 | 2.03 | 18.4 | 0.365 | 0.2098 | 0.9 |
| 31 | 2.13 | 18.4 | 0.342 | 0.2690 | 0.6 |
| 32 | 2.20 | 18.4 | 0.298 | 0.2293 | 0.5 |
| 33 | 2.26 | 18.4 | 0.297 | 0.2888 | 0.6 |
| 34 | 2.32 | 18.3 | 0.302 | 0.2910 | 0.5 |
| 35 | 2.39 | 18.3 | 0.267 | 0.3450 | 0.3 |
| 36 | 2.48 | 18.3 | 0.171 | 0.3622 | 0.1 |
| 37 | 2.56 | 18.3 | 0.322 | 0.3500 | 0.5 |
| 38 | 2.65 | 18.3 | 0.291 | 0.3848 | 0.3 |
| 39 | 2.76 | 18.3 | 0.302 | 0.4193 | 0.4 |
| 40 | 2.86 | 18.2 | 0.383 | 0.4838 | 0.4 |
| 41 | 2.94 | 18.2 | 0.317 | 0.4685 | 0.3 |
| 42 | 3.06 | 18.2 | 0.317 | 0.5179 | 0.2 |
| 43 | 3.19 | 18.2 | 0.213 | 0.4558 | 0.1 |
| 44 | 3.27 | 18.1 | 0.197 | 0.4281 | 0.1 |
| 45 | 3.36 | 18.1 | 0.176 | 0.4165 | 0.1 |
| 46 | 3.42 | 18.1 | 0.196 | 0.3486 | 0.1 |
| 47 | 3.49 | 18.1 | 0.091 | 0.2911 | 0.0 |
| 48 | 3.55 | 18.1 | 0.153 | 0.3059 | 0.1 |
| 49 | 3.59 | 18.1 | 0.165 | 0.3004 | 0.1 |
| 50 | 3.62 | 18.1 | 0.173 | 0.2899 | 0.1 |
| 51 | 3.71 | 18.0 | 0.159 | 0.2790 | 0.1 |
| 52 | 3.75 | 18.0 | 0.147 | 0.2772 | 0.1 |
| 53 | 3.81 | 18.0 | 0.145 | 0.2459 | 0.1 |
| 54 | 3.86 | 18.0 | 0.179 | 0.3111 | 0.1 |
| 55 | 3.91 | 18.0 | 0.130 | 0.2927 | 0.1 |
| 56 | 3.94 | 18.0 | 0.129 | 0.2915 | 0.1 |
| 57 | 3.98 | 17.9 | 0.150 | 0.2632 | 0.1 |
| 58 | 4.02 | 17.9 | 0.160 | 0.2533 | 0.1 |
| 59 | 4.06 | 17.9 | 0.211 | 0.3405 | 0.1 |
| 60 | 4.12 | 17.9 | 0.155 | 0.2932 | 0.1 |
| 61 | 4.19 | 17.9 | 0.135 | 0.2501 | 0.1 |
| 62 | 4.23 | 17.9 | 0.132 | 0.2365 | 0.1 |
| 63 | 4.32 | 17.8 | 0.221 | 0.2727 | 0.3 |
| 64 | 4.37 | 17.8 | 0.238 | 0.2913 | 0.3 |
| 65 | 4.41 | 17.8 | 0.289 | 0.2616 | 0.4 |
| 66 | 4.51 | 17.8 | 0.273 | 0.9861 | 0.2 |
| 67 | 4.60 | 17.7 | 0.341 | 0.5090 | 0.3 |
| 68 | 4.76 | 17.7 | 0.271 | 0.3296 | 0.3 |
| 69 | 4.97 | 17.6 | 0.516 | 0.9479 | 0.3 |
| 70 | 5.31 | 17.5 | 0.654 | 1.0651 | 0.4 |
| 71 | 6.08 | 17.2 | 1.265 | 2.9302 | 0.9 |
| 72 | 6.99 | 16.7 | 0.413 | 0.5695 | 0.5 |

The heat capacity comes to 1.31 MJ/(m³ K), and the last column to 0.116 W/(m K). The mean mode moves at 0.31 km/s and has a width of 0.30 THz, against a mean spacing between branches of 7.33/72 = 0.10 THz. Weighted by the particle conductivity, the median speed is 0.73 km/s, the median lifetime 3.8 ps and the median mean free path 2.2 nm.

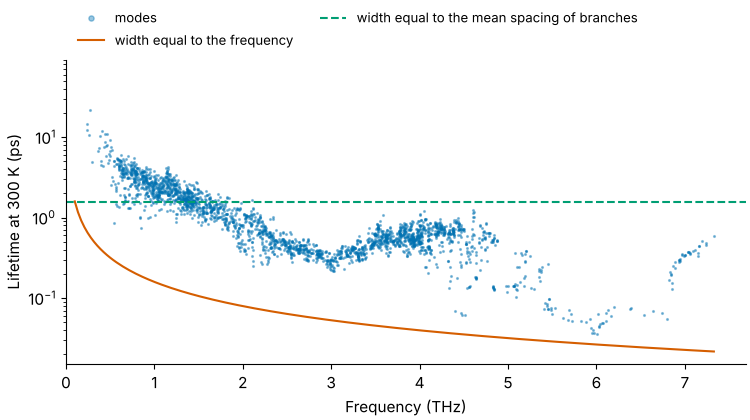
The lifetimes at 300 K of 2,500 modes of S110, picked at random from the mesh's distinct wave vectors. Modes below the dashed line overlap their neighbours, as do some above it where branches crowd. Below the solid line a mode would hardly oscillate, and none of those drawn lies there.

#### The conductivity

Conductivities are in W/(m K). x, y and z are the Cartesian axes in which the conventional cell's unit vectors are a = (1.000, 0.000, 0.000), b = (−0.285, 0.959, 0.000), c = (−0.013, −0.019, 1.000).

| T (K) | xx | yy | zz | yz | xz | xy | Mean as particles | Mean between branches | Mean in total | Width ÷ frequency, capped at 100%, mean by heat capacity |
| --- | --- | --- | --- | --- | --- | --- | --- | --- | --- | --- |
| 50 | 1.480 | 0.739 | 0.350 | −0.063 | −0.005 | 0.004 | 0.793 | 0.063 | 0.856 | 1.3% |
| 100 | 0.791 | 0.418 | 0.224 | −0.037 | 0.001 | 0.000 | 0.358 | 0.119 | 0.478 | 3.1% |
| 150 | 0.595 | 0.337 | 0.200 | −0.031 | 0.003 | −0.001 | 0.234 | 0.143 | 0.377 | 4.8% |
| 200 | 0.499 | 0.301 | 0.191 | −0.028 | 0.003 | −0.001 | 0.174 | 0.156 | 0.330 | 6.5% |
| 300 | 0.402 | 0.267 | 0.185 | −0.025 | 0.004 | −0.001 | 0.116 | 0.169 | 0.285 | 9.8% |
| 400 | 0.352 | 0.250 | 0.183 | −0.023 | 0.004 | −0.001 | 0.087 | 0.175 | 0.262 | 13.2% |
| 500 | 0.322 | 0.240 | 0.183 | −0.022 | 0.004 | −0.001 | 0.069 | 0.179 | 0.248 | 16.4% |
| 600 | 0.301 | 0.233 | 0.183 | −0.020 | 0.004 | −0.001 | 0.058 | 0.181 | 0.239 | 19.7% |
| 750 | 0.279 | 0.226 | 0.184 | −0.019 | 0.003 | −0.001 | 0.046 | 0.183 | 0.229 | 24.3% |
| 900 | 0.264 | 0.220 | 0.184 | −0.017 | 0.003 | −0.001 | 0.038 | 0.184 | 0.223 | 28.8% |

At 300 K the principal values are 0.178, 0.274 and 0.402, and the terms between branches give 59% of the mean. From 300 to 600 K the mean goes as T to the power −0.25, where particles with a classical heat capacity would give −1. The value at 50 K hangs on few modes, and is the least sure.

With the heat capacity C, the mean conductivity gives the diffusivity κ/C, which sets how fast a change of temperature spreads, and the effusivity √(κC), which sets how much heat a surface takes up.

| T (K) | κ (W/(m K)) | C (MJ/(m³ K)) | Diffusivity (mm²/s) | Effusivity (W √s/(m² K)) |
| --- | --- | --- | --- | --- |
| 100 | 0.478 | 1.14 | 0.420 | 740 |
| 300 | 0.285 | 1.31 | 0.217 | 610 |
| 600 | 0.239 | 1.33 | 0.180 | 560 |

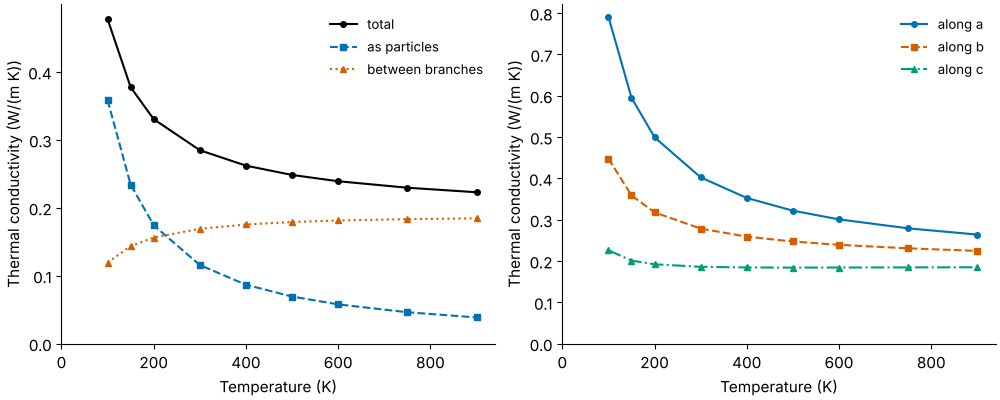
The lattice's thermal conductivity of S110, from the first run (on a mesh, with Lorentzian lines), as the mean over directions with its two parts (left), and in total along the conventional cell's axes (right).

#### Which phonons carry it

| Frequency (THz) | Particle conductivity at 300 K (mW/(m K)) |
| --- | --- |
| 0.00 to 0.37 | 18.9 |
| 0.37 to 0.73 | 40.2 |
| 0.73 to 1.10 | 18.1 |
| 1.10 to 1.47 | 14.5 |
| 1.47 to 1.83 | 9.3 |
| 1.83 to 2.20 | 5.0 |
| 2.20 to 2.57 | 1.9 |
| 2.57 to 2.93 | 1.1 |
| 2.93 to 3.30 | 0.8 |
| 3.30 to 3.67 | 0.7 |
| 3.67 to 4.03 | 0.8 |
| 4.03 to 4.40 | 1.1 |
| 4.40 to 4.77 | 0.9 |
| 4.77 to 5.13 | 0.5 |
| 5.13 to 5.50 | 0.4 |
| 5.50 to 5.87 | 0.3 |
| 5.87 to 6.23 | 0.4 |
| 6.23 to 6.60 | 0.2 |
| 6.60 to 6.97 | 0.1 |
| 6.97 to 7.33 | 0.4 |

| Mean free path up to (nm) | Share of the particle conductivity |
| --- | --- |
| 0.060 | 0.3% |
| 0.12 | 2.0% |
| 0.24 | 6.3% |
| 0.48 | 12.7% |
| 0.96 | 28.8% |
| 1.9 | 47.2% |
| 3.9 | 60.4% |
| 7.7 | 73.1% |
| 15 | 88.7% |

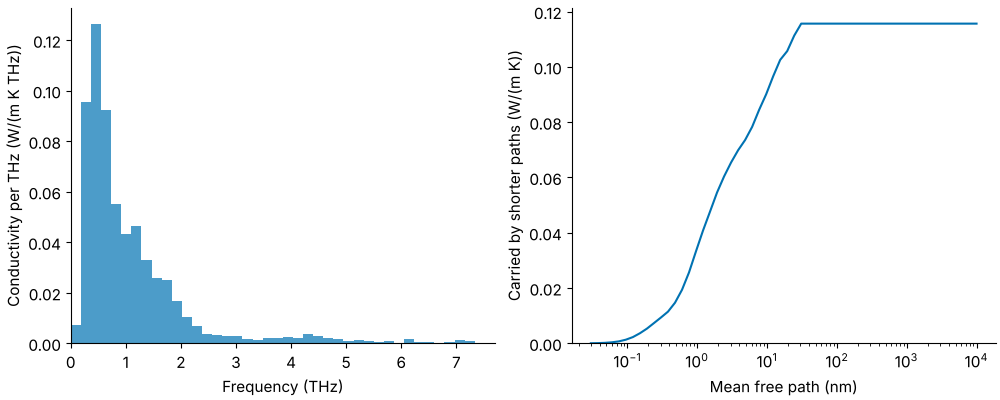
Which phonons of S110 carry the particle part of the conductivity at 300 K, by frequency (left) and accumulated over mean free path (right). Half of it comes from under 0.7 THz, and half from paths shorter than 2.2 nm.

Walls a distance L apart add a rate of about v/L to each mode. This is the mean conductivity with them, taking the terms between branches as unchanged, beside that of an isotopically pure crystal.

| T (K) | Large crystal | L = 10 nm | L = 30 nm | L = 100 nm | L = 1,000 nm | No isotopes |
| --- | --- | --- | --- | --- | --- | --- |
| 100 | 0.478 | 0.309 | 0.374 | 0.429 | 0.471 | 0.479 |
| 300 | 0.285 | 0.254 | 0.269 | 0.279 | 0.284 | 0.285 |
| 600 | 0.239 | 0.229 | 0.235 | 0.237 | 0.239 | 0.239 |

#### Convergence

At 300 K, as means over directions in W/(m K):

| Run | Wave vectors | Range of the constants (Å) | As particles | Between branches | Total |
| --- | --- | --- | --- | --- | --- |
| Main | 336 | 6.66 | 0.116 | 0.169 | 0.285 |
| Coarser mesh | 90 | 6.66 | 0.099 | 0.167 | 0.266 |
| Coarser mesh and shorter range | 90 | 5.46 | 0.103 | 0.166 | 0.269 |

The runs' differences give an error bar on the mean at 300 K. Where the finer mesh gives more, what a mesh misses is taken to go as its spacing.

| Source | Arithmetic | Change (W/(m K)) |
| --- | --- | --- |
| Mesh, carried on to an endless one | (0.285 − 0.266)/(∛(336/90) − 1) | 0.034 |
| Range of the constants | 0.269 − 0.266 | 0.003 |

The root of the sum of their squares is 0.034 W/(m K).

A finite mesh misses the longest sound waves, and relaxation times treat collisions that keep the crystal momentum as if they resisted the flow. Both tend to make the value too low, and leaving out four-phonon scattering and defects makes it too high.

### The polymorph's values

At 300 K the mean is 0.28 ± 0.03 W/(m K). That bar is the mean's alone, and covers the mesh and the range of the third-order constants, but those constants weren't tested against DFT for S110. It doesn't cover the harmonic supercell's size, four-phonon scattering, the shift of frequencies with temperature or defects, which may matter more.

At 300 K S110 conducts 0.402, 0.278 and 0.186 W/(m K) along its conventional axes a, b and c. Half of its particle part comes from mean free paths under 2.2 nm, and grains of 30 nm would bring the mean down to 0.269 W/(m K).

In S110 the modes' widths at 300 K average 10% of their frequencies, counting none as over 100%, and modes wider than their frequency hold 0.0% of the heat capacity. The theory takes the widths to be small, so the value is far rougher than its bar. For these phonons DFT's structure of S110 was relaxed afresh in the learned potential, which changed it by −0.4% in volume and up to 0.40 Å in an atom's place. The phonons are those of the result, which can differ from the search's structure too. In S110 46% of the rms force at 300 K isn't harmonic, so its values at that temperature and above are rough. For Li in S110 47% of the rms force isn't harmonic at 100 K, so that element's motion is rough from there. No separate long-range electric term is added to the phonons, so the splitting of longitudinal from transverse optical modes is missing at Γ and rough near it. The values are for a perfect crystal, and assume that the phase survives at each temperature.



Further known sources of error: the mesh of k-points or wave vectors.

## Powder patterns and thermal motion of polymorph S110

DFT here is VASP in r²SCAN+rVV10.

The phonons here are calculated in the learned interatomic potential that was used for the structure search.

A powder pattern is how a laboratory would recognise the phase. The lines' places follow from the cell by Bragg's law, λ = 2d sin θ, and their strengths from the structure factor F = Σ f·exp(−2π² g·U·g)·exp(2πi g·r), summed over the atoms. Here g is the reciprocal vector of length 1/d, r an atom's place, U its tensor of mean square displacements, and f its scattering strength. For X-rays f starts at the atomic number and falls with sin θ/λ, and for neutrons it's a fixed length, which doesn't grow with the atomic number. Both come from standard tables for neutral, natural atoms. The wavelength is set to λ = 1.5406 Å (copper Kα₁) throughout.

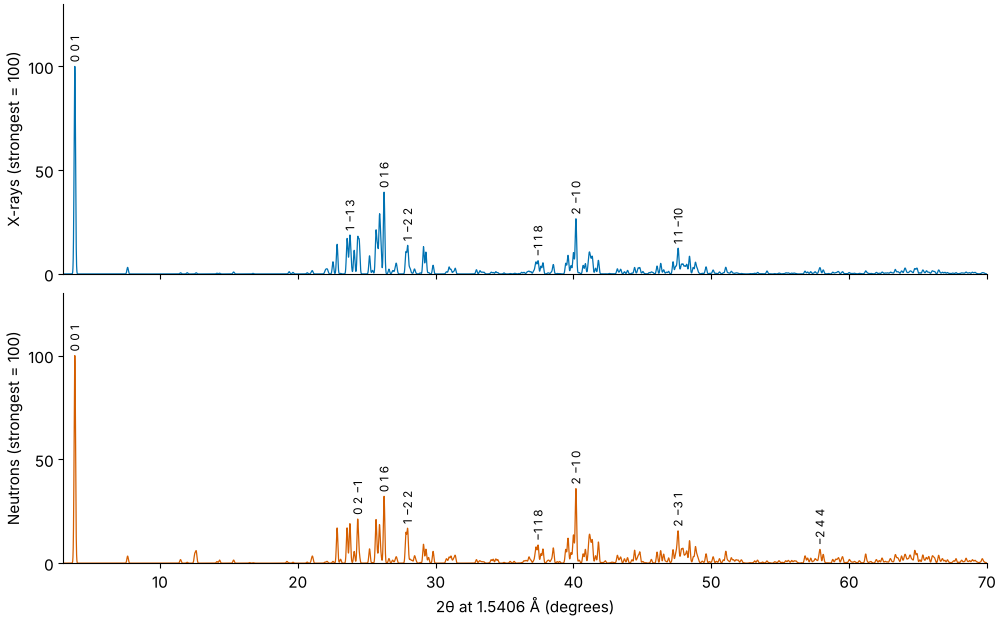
The calculated powder pattern of S110, for X-rays (top) and neutrons (bottom). Lines are given a full width of 0.12°, and some strong peaks are labelled, in the conventional cell of S110, by the reflection that adds the most at their top.

### Polymorph S110

DFT's static cell, in P1, has a = 4.437, b = 7.658 and c = 22.940 Å, with α = 90.6°, β = 90.2° and γ = 106.7°. The thermal strain comes from the learned potential's phonons in twelve strained cells. To first order it is the elastic compliance times Σ E·γ/V, where E is a mode's energy with its zero-point part, γ its Grüneisen tensor and V the volume. At 300 K that gives 1.08%, 0.72% and 0.60% along a, b and c. The cell then has a = 4.485, b = 7.713 and c = 23.077 Å, with α = 90.6°, β = 90.6° and γ = 106.9°, which is 2.3% larger in volume. The fractional coordinates are left as DFT's.

#### Thermal motion

An atom of mass m has U = Σ E·e·e*/(m·ω²), averaged over the mesh's wave vectors and summed over the branches, where E is a mode's energy with its zero-point part and e the atom's part of its eigenvector. These come from the learned potential's harmonic phonons, on a mesh of 18×10×4. A finite mesh misses a little of the longest waves' motion. At 300 K the distinct sites have the following, in Å², with B = 8π²U for the mean.

| Element and Wyckoff letter | x | y | z | Least U | Middle | Greatest | Mean U | B |
| --- | --- | --- | --- | --- | --- | --- | --- | --- |
| Li a | 0.7840 | 0.5784 | 0.6019 | 0.0479 | 0.0518 | 0.0550 | 0.0516 | 4.07 |
| Na a | 0.5030 | 0.0154 | 0.6766 | 0.0326 | 0.0352 | 0.0369 | 0.0349 | 2.76 |
| Na a | 0.2347 | 0.4696 | 0.7660 | 0.0285 | 0.0295 | 0.0547 | 0.0376 | 2.97 |
| Na a | 0.9701 | 0.9321 | 0.8461 | 0.0304 | 0.0310 | 0.0567 | 0.0394 | 3.11 |
| Cu a | 0.3252 | 0.6651 | 0.2829 | 0.0317 | 0.0343 | 0.0361 | 0.0340 | 2.69 |
| Cu a | 0.7767 | 0.5617 | 0.1261 | 0.0332 | 0.0380 | 0.0413 | 0.0375 | 2.96 |
| Cu a | 0.6078 | 0.2254 | 0.3644 | 0.0308 | 0.0354 | 0.0368 | 0.0343 | 2.71 |
| Ga a | 0.0699 | 0.1573 | 0.4993 | 0.0292 | 0.0365 | 0.0565 | 0.0407 | 3.21 |
| Ga a | 0.7980 | 0.4684 | 0.9681 | 0.0431 | 0.0591 | 0.0621 | 0.0548 | 4.32 |
| Ag a | 0.0608 | 0.1084 | 0.2083 | 0.0416 | 0.0480 | 0.0518 | 0.0471 | 3.72 |
| Ag a | 0.5045 | 0.0005 | 0.0334 | 0.0373 | 0.0485 | 0.0707 | 0.0522 | 4.12 |
| Ag a | 0.9166 | 0.8236 | 0.4572 | 0.0427 | 0.0479 | 0.0788 | 0.0565 | 4.46 |
| I a | 0.3133 | 0.6408 | 0.0714 | 0.0219 | 0.0263 | 0.0339 | 0.0273 | 2.16 |
| I a | 0.1551 | 0.3226 | 0.3121 | 0.0212 | 0.0217 | 0.0296 | 0.0242 | 1.91 |
| I a | 0.6075 | 0.2119 | 0.1405 | 0.0270 | 0.0326 | 0.0402 | 0.0333 | 2.63 |
| I a | 0.6988 | 0.4110 | 0.4641 | 0.0246 | 0.0292 | 0.0316 | 0.0285 | 2.25 |
| I a | 0.3330 | 0.6593 | 0.8866 | 0.0246 | 0.0248 | 0.0414 | 0.0303 | 2.39 |
| I a | 0.8633 | 0.7315 | 0.7151 | 0.0223 | 0.0239 | 0.0316 | 0.0259 | 2.05 |
| I a | 0.0633 | 0.1269 | 0.9691 | 0.0269 | 0.0352 | 0.0394 | 0.0338 | 2.67 |
| I a | 0.4380 | 0.8743 | 0.3761 | 0.0215 | 0.0262 | 0.0340 | 0.0272 | 2.15 |
| I a | 0.8567 | 0.7302 | 0.2269 | 0.0213 | 0.0248 | 0.0273 | 0.0245 | 1.93 |
| I a | 0.4006 | 0.8071 | 0.5572 | 0.0250 | 0.0268 | 0.0272 | 0.0263 | 2.08 |
| I a | 0.5992 | 0.1949 | 0.7982 | 0.0219 | 0.0235 | 0.0412 | 0.0288 | 2.28 |
| I a | 0.1396 | 0.2912 | 0.6217 | 0.0246 | 0.0275 | 0.0309 | 0.0277 | 2.19 |

| T (K) | Mean U of Li | Mean U of Na | Mean U of Cu | Mean U of Ga | Mean U of Ag | Mean U of I |
| --- | --- | --- | --- | --- | --- | --- |
| 0 | 0.0144 | 0.0064 | 0.0037 | 0.0044 | 0.0036 | 0.0024 |
| 100 | 0.0218 | 0.0139 | 0.0123 | 0.0164 | 0.0176 | 0.0097 |
| 200 | 0.0359 | 0.0253 | 0.0237 | 0.0320 | 0.0347 | 0.0189 |
| 300 | 0.0516 | 0.0373 | 0.0353 | 0.0477 | 0.0519 | 0.0282 |
| 400 | 0.0676 | 0.0494 | 0.0469 | 0.0635 | 0.0692 | 0.0375 |
| 600 | 0.1002 | 0.0737 | 0.0702 | 0.0952 | 0.1036 | 0.0562 |
| 900 | 0.1496 | 0.1103 | 0.1053 | 0.1427 | 0.1554 | 0.0842 |

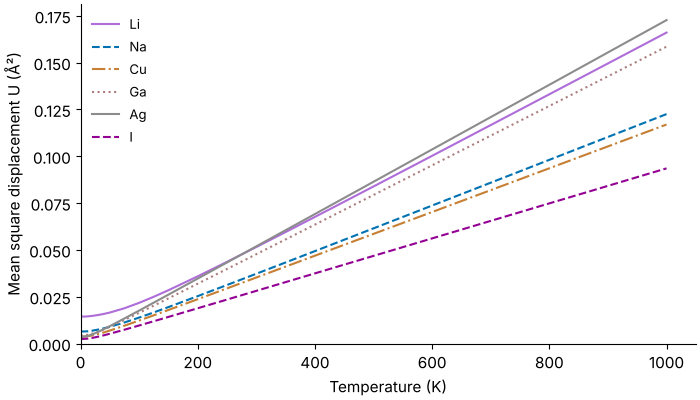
The harmonic mean square displacement along one direction in S110, averaged over directions and over each element's atoms. What remains at 0 K is zero-point motion.

#### The strongest X-ray line, worked through

For 0 0 1, d = 23.0737 Å, so 2θ = 3.83° and sin θ/λ = 0.0217 per Å. Each element's sum is over its atoms in the calculated cell of 24, and holds their phases and thermal factors.

| Element | f (electrons) | Sum, real part | Imaginary part |
| --- | --- | --- | --- |
| Li | 2.94 | −0.800 | −0.596 |
| Na | 10.91 | 0.222 | −2.709 |
| Cu | 28.88 | −0.162 | 2.440 |
| Ga | 30.85 | −0.021 | −0.194 |
| Ag | 46.83 | 0.273 | 1.437 |
| I | 52.79 | −0.226 | 0.226 |

Adding f times each sum gives |F| = 112.5 electrons. The line's strength is |F|² times the number of equivalent reflections, 2, times the Lorentz and polarisation factor (1 + cos²2θ)/(sin²θ·cos θ) = 1791.5. Neutrons have the same form without the factor 1 + cos²2θ.

#### Lines

From 2θ = 3.1° to 70°, 202 distinct reflections reach 1% of the strongest for X-rays or for neutrons. These are the 150 strongest. Reflections that overlap are listed apart.

| h k l | d (Å) | 2θ (°) | Equivalents | X-ray F (electrons) | X-ray strength (strongest = 100) | Neutron F (fm) | Neutron strength (strongest = 100) |
| --- | --- | --- | --- | --- | --- | --- | --- |
| 0 0 1 | 23.0737 | 3.83 | 2 | 112.5 | 100.0 | 18.5 | 100.0 |
| 0 0 2 | 11.5369 | 7.66 | 2 | 40.2 | 3.2 | 6.8 | 3.4 |
| 0 0 3 | 7.6912 | 11.50 | 2 | 25.9 | 0.6 | 7.2 | 1.7 |
| 0 1 −1 | 7.0594 | 12.53 | 2 | 7.1 | 0.0 | 12.2 | 4.1 |
| 0 1 1 | 7.0001 | 12.64 | 2 | 27.6 | 0.5 | 14.2 | 5.5 |
| 1 −1 1 | 4.2138 | 21.07 | 2 | 60.1 | 0.9 | 12.5 | 1.5 |
| 1 −1 2 | 4.0140 | 22.13 | 2 | 82.5 | 1.5 | 9.4 | 0.8 |
| 0 1 −5 | 3.9386 | 22.56 | 2 | 164.2 | 5.9 | 9.9 | 0.8 |
| 0 1 5 | 3.8875 | 22.86 | 2 | 259.6 | 14.3 | 44.7 | 17.0 |
| 0 0 6 | 3.8456 | 23.11 | 2 | 35.9 | 0.3 | 15.0 | 1.9 |
| 1 0 −3 | 3.7700 | 23.58 | 2 | 286.2 | 16.3 | 46.1 | 17.0 |
| −1 1 3 | 3.7557 | 23.67 | 2 | 138.3 | 3.8 | 4.4 | 0.2 |
| 1 −1 3 | 3.7380 | 23.78 | 2 | 295.6 | 17.0 | 48.9 | 18.8 |
| 1 0 3 | 3.7253 | 23.87 | 2 | 158.5 | 4.9 | 9.9 | 0.8 |
| 0 2 0 | 3.6902 | 24.10 | 2 | 244.9 | 11.4 | 27.1 | 5.6 |
| 0 2 −1 | 3.6522 | 24.35 | 2 | 297.8 | 16.5 | 52.7 | 20.9 |
| 0 2 1 | 3.6357 | 24.46 | 2 | 285.8 | 15.0 | 23.2 | 4.0 |
| 0 2 −2 | 3.5297 | 25.21 | 2 | 225.1 | 8.7 | 31.3 | 6.9 |
| 0 2 2 | 3.5001 | 25.43 | 2 | 100.9 | 1.7 | 6.5 | 0.3 |
| 1 0 −4 | 3.4664 | 25.68 | 2 | 346.7 | 20.0 | 55.2 | 20.7 |
| −1 1 4 | 3.4518 | 25.79 | 2 | 269.8 | 12.0 | 21.8 | 3.2 |
| 1 −1 4 | 3.4334 | 25.93 | 2 | 338.6 | 18.6 | 51.4 | 17.6 |
| 0 1 −6 | 3.4309 | 25.95 | 2 | 226.7 | 8.3 | 8.2 | 0.5 |
| 1 0 4 | 3.4201 | 26.03 | 2 | 269.9 | 11.7 | 23.3 | 3.6 |
| 0 1 6 | 3.3903 | 26.27 | 2 | 498.8 | 39.4 | 70.4 | 32.2 |
| 0 2 −3 | 3.3461 | 26.62 | 2 | 122.5 | 2.3 | 18.7 | 2.2 |
| 1 1 −1 | 3.2894 | 27.09 | 2 | 120.7 | 2.2 | 12.7 | 1.0 |
| 1 −2 1 | 3.2811 | 27.16 | 2 | 150.0 | 3.3 | 19.8 | 2.4 |
| 1 1 −2 | 3.2009 | 27.85 | 2 | 269.2 | 10.1 | 49.0 | 14.0 |
| 1 −2 2 | 3.1868 | 27.98 | 2 | 286.4 | 11.4 | 52.3 | 15.7 |
| −1 2 2 | 3.1831 | 28.01 | 2 | 130.1 | 2.3 | 8.5 | 0.4 |
| 1 1 2 | 3.1715 | 28.11 | 2 | 124.1 | 2.1 | 9.9 | 0.6 |
| 1 0 −5 | 3.1647 | 28.17 | 2 | 100.4 | 1.4 | 16.6 | 1.6 |
| 1 −1 5 | 3.1335 | 28.46 | 2 | 116.2 | 1.8 | 19.4 | 2.1 |
| 0 2 −4 | 3.1293 | 28.50 | 2 | 73.6 | 0.7 | 16.9 | 1.6 |
| 1 1 −3 | 3.0637 | 29.12 | 2 | 321.2 | 13.1 | 41.3 | 9.1 |
| 1 −2 3 | 3.0457 | 29.30 | 2 | 286.2 | 10.3 | 34.6 | 6.3 |
| 0 1 −7 | 3.0261 | 29.49 | 2 | 23.9 | 0.1 | 22.2 | 2.6 |
| 0 1 7 | 2.9936 | 29.82 | 2 | 186.2 | 4.2 | 33.3 | 5.7 |
| 0 2 −5 | 2.9027 | 30.78 | 2 | 86.1 | 0.8 | 19.2 | 1.8 |
| 0 0 8 | 2.8842 | 30.98 | 2 | 129.2 | 1.9 | 19.0 | 1.7 |
| −1 1 6 | 2.8716 | 31.12 | 2 | 134.6 | 2.0 | 21.3 | 2.1 |
| 1 0 6 | 2.8442 | 31.43 | 2 | 159.5 | 2.7 | 27.8 | 3.6 |
| 1 1 −5 | 2.7148 | 32.97 | 2 | 144.2 | 2.0 | 20.0 | 1.7 |
| 1 0 −7 | 2.6320 | 34.04 | 2 | 97.8 | 0.9 | 20.3 | 1.6 |
| −1 1 7 | 2.6209 | 34.18 | 2 | 89.1 | 0.7 | 21.8 | 1.9 |
| 1 −1 7 | 2.6069 | 34.37 | 2 | 110.4 | 1.1 | 22.6 | 2.0 |
| 1 0 7 | 2.5965 | 34.51 | 2 | 86.0 | 0.7 | 20.7 | 1.7 |
| 0 2 7 | 2.4408 | 36.79 | 2 | 94.8 | 0.7 | 23.2 | 1.9 |
| 1 −3 2 | 2.4142 | 37.21 | 2 | 145.4 | 1.6 | 22.4 | 1.7 |
| 1 0 −8 | 2.4095 | 37.29 | 2 | 220.2 | 3.6 | 37.2 | 4.7 |
| −1 3 2 | 2.4077 | 37.32 | 2 | 138.5 | 1.4 | 24.4 | 2.0 |
| 1 2 2 | 2.4031 | 37.39 | 2 | 135.5 | 1.4 | 22.7 | 1.7 |
| −1 1 8 | 2.3998 | 37.44 | 2 | 255.2 | 4.8 | 40.6 | 5.5 |
| 0 3 2 | 2.3990 | 37.46 | 2 | 94.0 | 0.7 | 25.0 | 2.1 |
| 1 −1 8 | 2.3875 | 37.65 | 2 | 224.7 | 3.7 | 36.8 | 4.5 |
| 1 0 8 | 2.3784 | 37.79 | 2 | 271.8 | 5.3 | 45.3 | 6.8 |
| 0 3 3 | 2.3334 | 38.55 | 2 | 234.5 | 3.8 | 43.4 | 6.0 |
| 1 2 −4 | 2.2824 | 39.45 | 2 | 276.9 | 5.0 | 46.1 | 6.5 |
| 0 3 −4 | 2.2749 | 39.58 | 2 | 253.5 | 4.2 | 41.5 | 5.2 |
| 1 −3 4 | 2.2724 | 39.63 | 2 | 296.2 | 5.7 | 51.4 | 8.0 |
| −1 3 4 | 2.2617 | 39.83 | 2 | 246.9 | 3.9 | 40.2 | 4.8 |
| 1 2 4 | 2.2533 | 39.98 | 2 | 230.5 | 3.4 | 35.9 | 3.8 |
| 0 3 4 | 2.2512 | 40.02 | 2 | 341.7 | 7.4 | 58.8 | 10.3 |
| 2 −1 0 | 2.2422 | 40.19 | 2 | 649.1 | 26.5 | 110.3 | 35.8 |
| 1 0 −9 | 2.2146 | 40.71 | 2 | 254.9 | 4.0 | 38.9 | 4.4 |
| −1 1 9 | 2.2062 | 40.87 | 2 | 284.0 | 4.9 | 47.2 | 6.4 |
| 1 −1 9 | 2.1954 | 41.08 | 2 | 228.6 | 3.1 | 33.7 | 3.2 |
| 1 2 −5 | 2.1914 | 41.16 | 2 | 350.4 | 7.3 | 59.5 | 10.0 |
| 1 0 9 | 2.1874 | 41.24 | 2 | 290.4 | 5.0 | 49.6 | 6.9 |
| 0 3 −5 | 2.1841 | 41.30 | 2 | 213.2 | 2.7 | 34.8 | 3.4 |
| 1 −3 5 | 2.1804 | 41.38 | 2 | 344.8 | 7.0 | 57.9 | 9.4 |
| −1 3 5 | 2.1687 | 41.61 | 2 | 217.1 | 2.7 | 35.9 | 3.6 |
| 1 2 5 | 2.1592 | 41.80 | 2 | 222.2 | 2.8 | 38.0 | 4.0 |
| 0 3 5 | 2.1579 | 41.83 | 2 | 254.0 | 3.7 | 47.6 | 6.2 |
| 1 2 −6 | 2.0930 | 43.19 | 2 | 205.8 | 2.3 | 34.6 | 3.1 |
| 1 −3 6 | 2.0817 | 43.44 | 2 | 198.0 | 2.1 | 31.4 | 2.5 |
| −1 3 6 | 2.0694 | 43.71 | 2 | 139.4 | 1.0 | 28.5 | 2.1 |
| 1 2 6 | 2.0595 | 43.93 | 2 | 139.5 | 1.0 | 28.2 | 2.0 |
| 1 1 −9 | 2.0453 | 44.25 | 2 | 81.7 | 0.3 | 24.9 | 1.5 |
| −1 1 10 | 2.0369 | 44.44 | 2 | 249.2 | 3.1 | 50.2 | 6.2 |
| 0 1 −11 | 2.0255 | 44.71 | 2 | 177.8 | 1.6 | 28.6 | 2.0 |
| 1 0 10 | 2.0204 | 44.82 | 2 | 236.0 | 2.7 | 45.8 | 5.1 |
| 0 3 −7 | 1.9854 | 45.66 | 2 | 142.0 | 1.0 | 27.7 | 1.8 |
| 0 2 −10 | 1.9693 | 46.05 | 2 | 164.6 | 1.3 | 27.4 | 1.7 |
| −1 3 7 | 1.9681 | 46.08 | 2 | 240.9 | 2.7 | 40.4 | 3.8 |
| 1 2 7 | 1.9581 | 46.33 | 2 | 256.6 | 3.0 | 44.9 | 4.6 |
| 0 3 7 | 1.9580 | 46.33 | 2 | 185.0 | 1.6 | 23.2 | 1.2 |
| −2 2 5 | 1.9494 | 46.55 | 2 | 209.9 | 2.0 | 43.5 | 4.3 |
| 2 0 5 | 1.9353 | 46.91 | 2 | 166.5 | 1.2 | 33.6 | 2.5 |
| 0 0 12 | 1.9228 | 47.23 | 2 | 366.2 | 5.9 | 54.0 | 6.5 |
| 2 1 0 | 1.9166 | 47.40 | 2 | 196.9 | 1.7 | 28.4 | 1.8 |
| 2 −3 0 | 1.9159 | 47.41 | 2 | 190.7 | 1.6 | 26.2 | 1.5 |
| 2 1 −1 | 1.9126 | 47.50 | 2 | 227.0 | 2.2 | 47.8 | 5.0 |
| −2 3 1 | 1.9095 | 47.58 | 2 | 200.4 | 1.7 | 16.7 | 0.6 |
| 1 1 −10 | 1.9094 | 47.59 | 2 | 244.1 | 2.6 | 41.3 | 3.7 |
| 2 −3 1 | 1.9091 | 47.59 | 2 | 202.3 | 1.8 | 41.3 | 3.7 |
| 1 3 0 | 1.9085 | 47.61 | 2 | 231.9 | 2.3 | 38.5 | 3.2 |
| 1 −4 0 | 1.9080 | 47.62 | 2 | 236.2 | 2.4 | 36.3 | 2.9 |
| 2 1 1 | 1.9074 | 47.64 | 2 | 225.6 | 2.2 | 24.1 | 1.3 |
| −1 4 1 | 1.9001 | 47.83 | 2 | 220.1 | 2.1 | 36.3 | 2.9 |
| 1 3 1 | 1.8993 | 47.85 | 2 | 227.2 | 2.2 | 38.9 | 3.3 |
| 1 −2 10 | 1.8955 | 47.95 | 2 | 253.9 | 2.7 | 45.6 | 4.5 |
| −1 2 10 | 1.8916 | 48.06 | 2 | 215.9 | 2.0 | 28.8 | 1.8 |
| 0 3 −8 | 1.8853 | 48.23 | 2 | 219.6 | 2.0 | 46.2 | 4.6 |
| 1 1 10 | 1.8786 | 48.42 | 2 | 198.8 | 1.6 | 24.8 | 1.3 |
| −2 2 6 | 1.8779 | 48.43 | 2 | 379.6 | 6.0 | 63.4 | 8.6 |
| −1 3 8 | 1.8680 | 48.71 | 2 | 186.9 | 1.4 | 31.5 | 2.1 |
| 2 0 6 | 1.8626 | 48.86 | 2 | 360.7 | 5.3 | 58.8 | 7.2 |
| 1 2 8 | 1.8582 | 48.98 | 2 | 179.0 | 1.3 | 28.1 | 1.7 |
| 0 2 −11 | 1.8351 | 49.64 | 2 | 268.1 | 2.8 | 43.7 | 3.9 |
| 0 4 2 | 1.8178 | 50.14 | 2 | 206.6 | 1.6 | 36.2 | 2.6 |
| −2 2 7 | 1.8025 | 50.60 | 2 | 149.9 | 0.8 | 31.6 | 2.0 |
| 0 3 −9 | 1.7881 | 51.04 | 2 | 179.2 | 1.2 | 29.3 | 1.7 |
| 2 0 7 | 1.7868 | 51.08 | 2 | 145.6 | 0.8 | 32.4 | 2.0 |
| 1 1 −11 | 1.7866 | 51.08 | 2 | 169.1 | 1.0 | 30.3 | 1.8 |
| 1 −2 11 | 1.7741 | 51.47 | 2 | 169.4 | 1.0 | 29.0 | 1.6 |
| −2 4 3 | 1.6190 | 56.82 | 2 | 190.1 | 1.0 | 42.1 | 2.9 |
| 2 2 3 | 1.6146 | 56.99 | 2 | 171.9 | 0.8 | 36.0 | 2.1 |
| 0 2 −13 | 1.6087 | 57.22 | 2 | 195.5 | 1.1 | 38.0 | 2.3 |
| 2 2 −4 | 1.6004 | 57.54 | 2 | 184.7 | 1.0 | 32.3 | 1.7 |
| 2 −4 4 | 1.5934 | 57.82 | 2 | 206.1 | 1.2 | 39.8 | 2.5 |
| −2 4 4 | 1.5915 | 57.89 | 2 | 260.4 | 1.9 | 51.3 | 4.2 |
| 0 2 13 | 1.5905 | 57.93 | 2 | 189.9 | 1.0 | 36.6 | 2.1 |
| 2 2 4 | 1.5858 | 58.12 | 2 | 249.5 | 1.7 | 48.3 | 3.7 |
| 2 2 −5 | 1.5686 | 58.82 | 2 | 176.1 | 0.8 | 33.6 | 1.8 |
| −1 2 13 | 1.5632 | 59.05 | 2 | 122.5 | 0.4 | 32.8 | 1.7 |
| −2 4 5 | 1.5583 | 59.25 | 2 | 189.3 | 0.9 | 38.8 | 2.3 |
| 2 2 5 | 1.5514 | 59.54 | 2 | 198.8 | 1.0 | 42.7 | 2.8 |
| 0 2 −14 | 1.5131 | 61.21 | 2 | 203.3 | 1.0 | 50.3 | 3.7 |
| 0 4 9 | 1.4874 | 62.38 | 2 | 139.4 | 0.5 | 33.8 | 1.6 |
| −2 1 12 | 1.4671 | 63.35 | 2 | 281.2 | 1.8 | 46.5 | 3.0 |
| 1 1 14 | 1.4657 | 63.41 | 2 | 156.8 | 0.6 | 34.1 | 1.6 |
| −3 1 3 | 1.4634 | 63.52 | 2 | 164.1 | 0.6 | 36.2 | 1.8 |
| 3 −2 3 | 1.4577 | 63.80 | 2 | 177.5 | 0.7 | 40.2 | 2.2 |
| 2 −1 12 | 1.4523 | 64.07 | 2 | 289.3 | 1.8 | 45.7 | 2.9 |
| 2 2 −8 | 1.4480 | 64.28 | 2 | 151.6 | 0.5 | 35.9 | 1.8 |
| 0 5 3 | 1.4458 | 64.39 | 2 | 185.5 | 0.7 | 40.4 | 2.2 |
| −3 1 4 | 1.4442 | 64.47 | 2 | 197.1 | 0.8 | 42.7 | 2.5 |
| 1 4 −6 | 1.4386 | 64.75 | 2 | 270.2 | 1.6 | 48.1 | 3.1 |
| 2 −4 8 | 1.4381 | 64.78 | 2 | 174.8 | 0.7 | 40.3 | 2.2 |
| 3 −2 4 | 1.4370 | 64.83 | 2 | 194.4 | 0.8 | 37.9 | 1.9 |
| 1 −5 6 | 1.4348 | 64.94 | 2 | 281.4 | 1.7 | 52.0 | 3.6 |
| 2 1 −11 | 1.4265 | 65.37 | 2 | 220.5 | 1.0 | 42.1 | 2.4 |
| 3 0 −2 | 1.4220 | 65.60 | 2 | 153.0 | 0.5 | 35.6 | 1.7 |
| 3 −3 2 | 1.4183 | 65.79 | 2 | 178.3 | 0.7 | 41.4 | 2.3 |
| 2 −3 11 | 1.4138 | 66.03 | 2 | 206.7 | 0.9 | 36.9 | 1.8 |
| −2 5 2 | 1.4129 | 66.07 | 2 | 168.8 | 0.6 | 35.1 | 1.6 |
| 3 0 −3 | 1.4099 | 66.24 | 2 | 199.0 | 0.8 | 34.1 | 1.5 |
| −1 4 12 | 1.3484 | 69.68 | 2 | 165.2 | 0.5 | 39.7 | 1.9 |

### Limits

As a test, six supercells were drawn from the harmonic phonons' own distribution of displacements, with zero-point motion. This is the rms force that the harmonic constants miss in them, as a share of the whole, at the first of 100, 300 and 600 K where it passes 40%. The test's supercell is smaller than the phonons', and has harmonic constants of its own. A large share need not shift an element's mean frequency much.

| T (K) | All atoms of S110 | Li | Na | Cu | Ga | Ag | I |
| --- | --- | --- | --- | --- | --- | --- | --- |
| 100 | 31% | 47% | 22% | 33% | 29% | 38% | 29% |
| 300 | 46% | 61% | 41% | 47% | 55% | 54% | 42% |

Texture, absorption, anomalous scattering and diffuse scattering are left out. The peaks' angles have no error bar, since the learned potential's relaxed structure is too far from DFT's for their lines to be compared. For these phonons DFT's structure of S110 was relaxed afresh in the learned potential, which changed it by −0.4% in volume and up to 0.40 Å in an atom's place. Only the thermal motion and expansion come from the result, which can differ from the search's structure too. In S110 46% of the rms force at 300 K isn't harmonic, so its values at that temperature and above are rough. For Li in S110 47% of the rms force isn't harmonic at 100 K, so that element's motion is rough from there. No separate long-range electric term is added to the phonons, so the splitting of longitudinal from transverse optical modes is missing at Γ and rough near it.

The expansion behind the warm cell proved to hang on the size of the strains used to find it, so that cell and its lines' angles are rough.

## Local structure and the atoms' vibrations of polymorph S110

The phonons here are calculated in the learned interatomic potential that was used for the structure search.

Total scattering and X-ray absorption fine structure see distances between atoms, blurred by vibration. Neighbours tend to move together, so the blur is less than their separate motions would give. For two atoms joined by the unit vector d, the mean square relative displacement is σ² = d·U₁·d + d·U₂·d − 2⟨(d·u₁)(d·u₂)⟩, where U is an atom's own mean square displacement and the last term is summed over all the phonons with their phases.

### Polymorph S110

The phonons are the learned potential's, from a supercell of 1488 atoms and a mesh of 18×10×4 wave vectors. Distances are those of its static structure, with no thermal expansion.

#### Near contacts

Each row is a set of contacts that symmetry makes equal, in the first shell of its two elements. Two elements are listed if their shortest distance is within 1.25 times the larger of their nearest-neighbour distances. A shell ends at the widest gap in their distances that begins within 1.35 times the shortest. σ² is in Å². The last column is the share of the two atoms' separate motion at 300 K that their moving together removes.

| Pair | Length (Å) | In the primitive cell | σ² at 20 K | σ² at 100 K | σ² at 200 K | σ² at 300 K | σ² at 450 K | σ² at 600 K | Correlation |
| --- | --- | --- | --- | --- | --- | --- | --- | --- | --- |
| Li–I | 2.806 | 1 | 0.0117 | 0.0131 | 0.0187 | 0.0256 | 0.0367 | 0.0482 | 67% |
| Li–I | 2.957 | 1 | 0.0162 | 0.0217 | 0.0352 | 0.0503 | 0.0738 | 0.0976 | 38% |
| Li–I | 2.975 | 1 | 0.0161 | 0.0218 | 0.0355 | 0.0508 | 0.0746 | 0.0986 | 35% |
| Li–I | 3.029 | 1 | 0.0166 | 0.0237 | 0.0392 | 0.0563 | 0.0828 | 0.1096 | 27% |
| Li–I | 3.076 | 1 | 0.0177 | 0.0267 | 0.0451 | 0.0652 | 0.0961 | 0.1273 | 20% |
| Li–I | 3.357 | 1 | 0.0153 | 0.0256 | 0.0434 | 0.0627 | 0.0924 | 0.1224 | 12% |
| Na–I | 3.071 | 1 | 0.0059 | 0.0084 | 0.0141 | 0.0203 | 0.0298 | 0.0395 | 74% |
| Na–I | 3.077 | 1 | 0.0067 | 0.0092 | 0.0156 | 0.0225 | 0.0332 | 0.0440 | 76% |
| Na–I | 3.086 | 1 | 0.0060 | 0.0083 | 0.0138 | 0.0199 | 0.0293 | 0.0388 | 61% |
| Na–I | 3.087 | 1 | 0.0060 | 0.0084 | 0.0139 | 0.0200 | 0.0294 | 0.0389 | 61% |
| Na–I | 3.125 | 1 | 0.0063 | 0.0093 | 0.0157 | 0.0228 | 0.0336 | 0.0445 | 57% |
| Na–I | 3.126 | 1 | 0.0064 | 0.0094 | 0.0160 | 0.0231 | 0.0341 | 0.0452 | 59% |
| Na–I | 3.127 | 1 | 0.0064 | 0.0095 | 0.0161 | 0.0232 | 0.0343 | 0.0455 | 59% |
| Na–I | 3.128 | 1 | 0.0064 | 0.0093 | 0.0158 | 0.0229 | 0.0338 | 0.0448 | 58% |
| Na–I | 3.145 | 1 | 0.0064 | 0.0101 | 0.0173 | 0.0251 | 0.0371 | 0.0492 | 59% |
| Na–I | 3.146 | 1 | 0.0073 | 0.0108 | 0.0187 | 0.0272 | 0.0402 | 0.0533 | 71% |
| Na–I | 3.154 | 2 | 0.0065 | 0.0097 | 0.0166 | 0.0241 | 0.0356 | 0.0472 | 54% |
| Na–I | 3.159 | 1 | 0.0070 | 0.0104 | 0.0178 | 0.0259 | 0.0383 | 0.0508 | 54% |
| Na–I | 3.161 | 1 | 0.0071 | 0.0105 | 0.0181 | 0.0264 | 0.0390 | 0.0517 | 54% |
| Na–I | 3.240 | 1 | 0.0077 | 0.0127 | 0.0224 | 0.0328 | 0.0487 | 0.0646 | 44% |
| Na–I | 3.263 | 1 | 0.0080 | 0.0137 | 0.0244 | 0.0358 | 0.0532 | 0.0706 | 42% |
| Na–I | 3.403 | 1 | 0.0105 | 0.0235 | 0.0440 | 0.0651 | 0.0971 | 0.1292 | 25% |
| Na–I | 3.532 | 1 | 0.0111 | 0.0269 | 0.0508 | 0.0754 | 0.1125 | 0.1498 | 10% |
| Cu–I | 2.608 | 1 | 0.0030 | 0.0043 | 0.0073 | 0.0105 | 0.0155 | 0.0205 | 81% |
| Cu–I | 2.610 | 1 | 0.0030 | 0.0043 | 0.0073 | 0.0106 | 0.0157 | 0.0208 | 81% |
| Cu–I | 2.613 | 1 | 0.0031 | 0.0045 | 0.0076 | 0.0111 | 0.0164 | 0.0217 | 84% |
| Cu–I | 2.618 | 1 | 0.0032 | 0.0047 | 0.0081 | 0.0117 | 0.0173 | 0.0229 | 82% |
| Cu–I | 2.619 | 1 | 0.0031 | 0.0046 | 0.0079 | 0.0114 | 0.0169 | 0.0224 | 80% |
| Cu–I | 2.620 | 1 | 0.0032 | 0.0046 | 0.0080 | 0.0115 | 0.0171 | 0.0226 | 80% |
| Cu–I | 2.620 | 1 | 0.0031 | 0.0045 | 0.0077 | 0.0112 | 0.0166 | 0.0220 | 80% |
| Cu–I | 2.621 | 1 | 0.0031 | 0.0045 | 0.0077 | 0.0111 | 0.0164 | 0.0218 | 79% |
| Cu–I | 2.622 | 1 | 0.0032 | 0.0047 | 0.0080 | 0.0117 | 0.0173 | 0.0229 | 80% |
| Cu–I | 2.625 | 1 | 0.0032 | 0.0047 | 0.0081 | 0.0118 | 0.0174 | 0.0231 | 79% |
| Cu–I | 2.641 | 1 | 0.0034 | 0.0052 | 0.0091 | 0.0133 | 0.0197 | 0.0261 | 77% |
| Cu–I | 2.643 | 1 | 0.0035 | 0.0053 | 0.0093 | 0.0136 | 0.0201 | 0.0266 | 77% |
| Ga–Ag | 2.805 | 1 | 0.0053 | 0.0133 | 0.0253 | 0.0375 | 0.0560 | 0.0745 | 64% |
| Ga–Ag | 3.766 | 1 | 0.0077 | 0.0222 | 0.0429 | 0.0640 | 0.0957 | 0.1275 | 24% |
| Ga–I | 2.998 | 1 | 0.0039 | 0.0073 | 0.0133 | 0.0196 | 0.0292 | 0.0388 | 68% |
| Ga–I | 3.053 | 1 | 0.0043 | 0.0088 | 0.0163 | 0.0241 | 0.0359 | 0.0478 | 64% |
| Ga–I | 3.127 | 1 | 0.0050 | 0.0111 | 0.0210 | 0.0311 | 0.0464 | 0.0617 | 63% |
| Ga–I | 3.208 | 1 | 0.0057 | 0.0134 | 0.0255 | 0.0378 | 0.0565 | 0.0752 | 50% |
| Ga–I | 3.210 | 1 | 0.0057 | 0.0135 | 0.0256 | 0.0381 | 0.0569 | 0.0757 | 50% |
| Ga–I | 3.344 | 1 | 0.0063 | 0.0162 | 0.0311 | 0.0463 | 0.0691 | 0.0921 | 46% |
| Ga–I | 3.347 | 1 | 0.0064 | 0.0165 | 0.0317 | 0.0472 | 0.0705 | 0.0939 | 45% |
| Ga–I | 3.465 | 1 | 0.0068 | 0.0184 | 0.0355 | 0.0529 | 0.0792 | 0.1054 | 39% |
| Ga–I | 3.474 | 1 | 0.0069 | 0.0188 | 0.0363 | 0.0541 | 0.0808 | 0.1077 | 38% |
| Ga–I | 3.475 | 1 | 0.0073 | 0.0205 | 0.0397 | 0.0592 | 0.0886 | 0.1180 | 27% |
| Ga–I | 3.513 | 1 | 0.0063 | 0.0171 | 0.0329 | 0.0489 | 0.0732 | 0.0974 | 25% |
| Ga–I | 3.856 | 1 | 0.0055 | 0.0141 | 0.0270 | 0.0401 | 0.0599 | 0.0797 | 27% |
| Ag–I | 2.783 | 1 | 0.0025 | 0.0041 | 0.0071 | 0.0104 | 0.0155 | 0.0205 | 86% |
| Ag–I | 2.795 | 1 | 0.0026 | 0.0043 | 0.0076 | 0.0112 | 0.0166 | 0.0220 | 86% |
| Ag–I | 2.797 | 1 | 0.0026 | 0.0044 | 0.0077 | 0.0113 | 0.0168 | 0.0223 | 86% |
| Ag–I | 2.802 | 1 | 0.0027 | 0.0045 | 0.0081 | 0.0119 | 0.0176 | 0.0234 | 83% |
| Ag–I | 2.812 | 2 | 0.0028 | 0.0047 | 0.0085 | 0.0125 | 0.0185 | 0.0246 | 84% |
| Ag–I | 2.822 | 1 | 0.0029 | 0.0051 | 0.0092 | 0.0135 | 0.0201 | 0.0267 | 82% |
| Ag–I | 2.834 | 1 | 0.0029 | 0.0054 | 0.0097 | 0.0143 | 0.0213 | 0.0283 | 83% |
| Ag–I | 2.855 | 1 | 0.0032 | 0.0065 | 0.0119 | 0.0176 | 0.0262 | 0.0349 | 84% |
| Ag–I | 2.890 | 1 | 0.0035 | 0.0073 | 0.0136 | 0.0201 | 0.0300 | 0.0399 | 75% |
| Ag–I | 2.895 | 1 | 0.0033 | 0.0064 | 0.0118 | 0.0174 | 0.0260 | 0.0345 | 77% |
| Ag–I | 3.020 | 1 | 0.0050 | 0.0135 | 0.0260 | 0.0387 | 0.0578 | 0.0770 | 50% |
| Ag–I | 3.580 | 1 | 0.0081 | 0.0277 | 0.0544 | 0.0812 | 0.1217 | 0.1621 | 9% |

Where a shell is narrow, a measurement sees its thermal σ² and the static variance of its lengths added together. By kind, and split at any gap of over 0.2 Å, these are:

| Pair | Contacts in the primitive cell | Mean length (Å) | Static variance (Å²) | Thermal σ² at 20 K (Å²) | At 300 K | Range of lengths (Å) | Range of σ² at 300 K |
| --- | --- | --- | --- | --- | --- | --- | --- |
| Li–I from 2.81 Å | 5 | 2.969 | 0.0084 | 0.0156 | 0.0496 | 2.806 to 3.076 | 0.0256 to 0.0652 |
| Li–I from 3.36 Å | 1 | 3.357 | 0.0000 | 0.0153 | 0.0627 | 3.357 to 3.357 | 0.0627 to 0.0627 |
| Na–I | 18 | 3.177 | 0.0133 | 0.0071 | 0.0298 | 3.071 to 3.532 | 0.0199 to 0.0754 |
| Cu–I | 12 | 2.622 | 0.0001 | 0.0032 | 0.0116 | 2.608 to 2.643 | 0.0105 to 0.0136 |
| Ga–Ag from 2.81 Å | 1 | 2.805 | 0.0000 | 0.0053 | 0.0375 | 2.805 to 2.805 | 0.0375 to 0.0375 |
| Ga–Ag from 3.77 Å | 1 | 3.766 | 0.0000 | 0.0077 | 0.0640 | 3.766 to 3.766 | 0.0640 to 0.0640 |
| Ga–I from 3.00 Å | 11 | 3.292 | 0.0305 | 0.0059 | 0.0418 | 2.998 to 3.513 | 0.0196 to 0.0592 |
| Ga–I from 3.86 Å | 1 | 3.856 | 0.0000 | 0.0055 | 0.0401 | 3.856 to 3.856 | 0.0401 to 0.0401 |
| Ag–I from 2.78 Å | 12 | 2.843 | 0.0040 | 0.0031 | 0.0160 | 2.783 to 3.020 | 0.0104 to 0.0387 |
| Ag–I from 3.58 Å | 1 | 3.580 | 0.0000 | 0.0081 | 0.0812 | 3.580 to 3.580 | 0.0812 to 0.0812 |

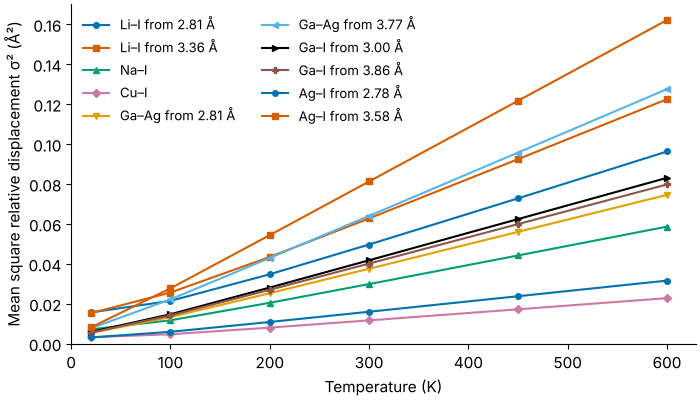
The mean σ² of each kind of near contact in S110. A stiff bond has a small value that rises slowly.

#### Pair distribution

Every pair within 13.5 Å adds a Gaussian of variance σ² at its distance. With ρᵢⱼ(r) the pairs of two elements per Å and per atom, each counted from both of its atoms, ρ the atoms per Å³ and w an element's weight, G(r) = Σ wᵢ·wⱼ·ρᵢⱼ(r)/(⟨w⟩²·r) − 4πr·ρ. Here ρ = 1/30.992. For X-rays w is taken as the atomic number, and for neutrons it is the natural element's scattering length in pymatgen's table. That length is negative for Li, whose pairs with the other elements give negative peaks. At 300 K, in 1/Å²:

| r (Å) | X-rays | neutrons |
| --- | --- | --- |
| 1.20 | −0.49 | −0.49 |
| 1.30 | −0.53 | −0.53 |
| 1.40 | −0.57 | −0.57 |
| 1.50 | −0.61 | −0.61 |
| 1.60 | −0.65 | −0.65 |
| 1.70 | −0.69 | −0.69 |
| 1.80 | −0.73 | −0.73 |
| 1.90 | −0.77 | −0.77 |
| 2.00 | −0.81 | −0.81 |
| 2.10 | −0.85 | −0.85 |
| 2.20 | −0.89 | −0.89 |
| 2.30 | −0.91 | −0.90 |
| 2.40 | −0.78 | −0.69 |
| 2.50 | −0.19 | 0.17 |
| 2.60 | 0.64 | 1.21 |
| 2.70 | 1.08 | 1.25 |
| 2.80 | 1.11 | 0.79 |
| 2.90 | 0.64 | 0.38 |
| 3.00 | 0.07 | 0.16 |
| 3.10 | −0.21 | 0.11 |
| 3.20 | −0.41 | −0.06 |
| 3.30 | −0.63 | −0.35 |
| 3.40 | −0.82 | −0.62 |
| 3.50 | −0.97 | −0.79 |
| 3.60 | −1.07 | −0.91 |
| 3.70 | −1.14 | −0.97 |
| 3.80 | −1.11 | −0.96 |
| 3.90 | −0.86 | −0.78 |
| 4.00 | −0.24 | −0.29 |
| 4.10 | 0.80 | 0.53 |
| 4.20 | 2.00 | 1.50 |
| 4.30 | 2.84 | 2.22 |
| 4.40 | 2.96 | 2.36 |
| 4.50 | 2.42 | 1.95 |
| 4.60 | 1.61 | 1.27 |
| 4.70 | 0.87 | 0.64 |
| 4.80 | 0.36 | 0.25 |
| 4.90 | 0.11 | 0.14 |
| 5.00 | 0.06 | 0.21 |
| 5.10 | 0.08 | 0.33 |
| 5.20 | 0.03 | 0.34 |
| 5.30 | −0.16 | 0.16 |
| 5.40 | −0.48 | −0.17 |
| 5.50 | −0.83 | −0.57 |
| 5.60 | −1.12 | −0.92 |
| 5.70 | −1.28 | −1.14 |
| 5.80 | −1.27 | −1.21 |
| 5.90 | −1.11 | −1.12 |
| 6.00 | −0.84 | −0.92 |
| 6.10 | −0.55 | −0.68 |
| 6.20 | −0.35 | −0.48 |
| 6.30 | −0.29 | −0.37 |
| 6.40 | −0.29 | −0.31 |
| 6.50 | −0.26 | −0.21 |
| 6.60 | −0.17 | −0.05 |
| 6.70 | −0.08 | 0.12 |
| 6.80 | −0.07 | 0.22 |
| 6.90 | −0.15 | 0.21 |
| 7.00 | −0.26 | 0.10 |
| 7.10 | −0.32 | −0.03 |
| 7.20 | −0.20 | −0.05 |
| 7.30 | 0.20 | 0.17 |
| 7.40 | 0.86 | 0.63 |
| 7.50 | 1.59 | 1.18 |
| 7.60 | 2.11 | 1.60 |
| 7.70 | 2.18 | 1.68 |
| 7.80 | 1.81 | 1.45 |
| 7.90 | 1.20 | 1.02 |
| 8.00 | 0.57 | 0.55 |

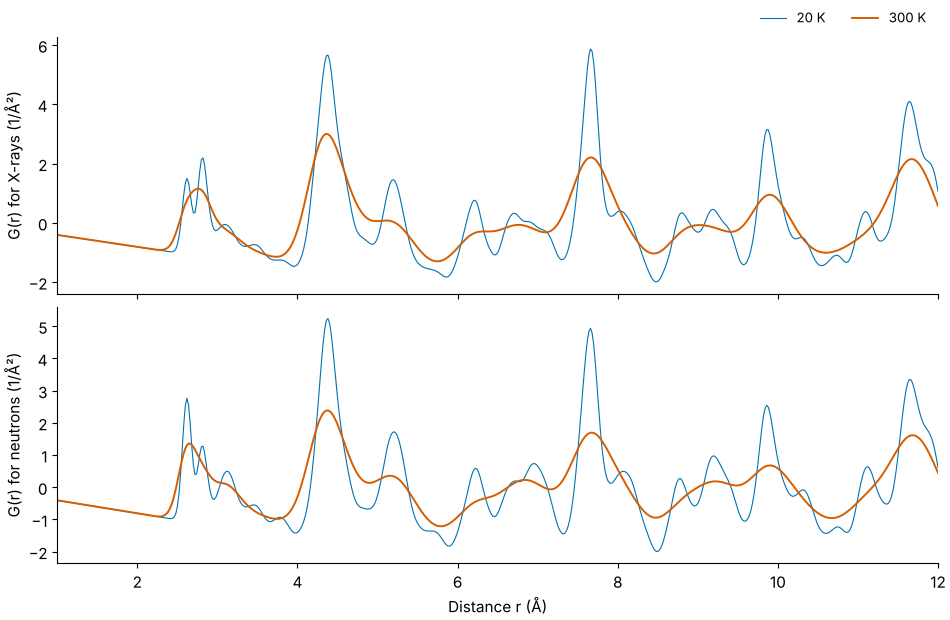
The reduced pair distribution function of S110 at 20 and 300 K, weighted for X-rays and for neutrons. The peaks' widths come from harmonic vibration alone, with no instrument's blur.

#### Kinetic energies and isotopes

An atom's kinetic energy K is half of its share of every mode's energy, and its mean force constant is its mass times its mean square angular frequency. K exceeds the classical 3kT/2 by an amount that, when hot, goes as the force constant over the mass, so among one element's sites the stiffest draws the heavy isotopes most. Modes too soft to count elsewhere are given their classical energy here. For a nominal isotope one unit heavier than the element's mean mass m, whether or not it has one, ln β = (K/kT − 3/2)/(m + 1), to first order in the mass. For the first site below at 300 K that is (41.496/25.852 − 1.5)/(6.94 + 1) = 13.24×10⁻³. Between two phases at equilibrium the difference of their 1000 ln β is the vibrational part of the fractionation, per thousand. In the heaviest elements the nucleus's size matters more.

| Element | Atoms | Nearest neighbour (Å) | K at 20 K (meV) | K at 300 K | K at 600 K | Force constant (N/m) | 1000 ln β at 300 K | At 600 K |
| --- | --- | --- | --- | --- | --- | --- | --- | --- |
| Li | 1 | 2.806 | 17.484 | 41.496 | 78.931 | 15 | 13.24 | 3.35 |
| Na | 1 | 3.071 | 12.595 | 40.215 | 78.279 | 26 | 2.32 | 0.58 |
| Na | 1 | 3.077 | 12.918 | 40.290 | 78.317 | 28 | 2.44 | 0.61 |
| Na | 1 | 3.125 | 12.485 | 40.189 | 78.266 | 26 | 2.28 | 0.57 |
| Cu | 1 | 2.608 | 9.458 | 39.654 | 77.996 | 44 | 0.53 | 0.13 |
| Cu | 1 | 2.613 | 9.453 | 39.655 | 77.997 | 44 | 0.53 | 0.13 |
| Cu | 1 | 2.620 | 9.315 | 39.627 | 77.983 | 43 | 0.51 | 0.13 |
| Ga | 1 | 2.805 | 8.020 | 39.411 | 77.874 | 35 | 0.35 | 0.09 |
| Ga | 1 | 3.208 | 5.946 | 39.101 | 77.718 | 18 | 0.18 | 0.04 |
| Ag | 1 | 2.795 | 7.106 | 39.299 | 77.817 | 45 | 0.18 | 0.05 |
| Ag | 1 | 2.783 | 6.924 | 39.275 | 77.805 | 43 | 0.18 | 0.04 |
| Ag | 1 | 2.805 | 6.095 | 39.154 | 77.745 | 32 | 0.13 | 0.03 |
| I | 1 | 2.620 | 8.055 | 39.434 | 77.886 | 66 | 0.20 | 0.05 |
| I | 1 | 2.619 | 8.947 | 39.574 | 77.956 | 81 | 0.24 | 0.06 |
| I | 1 | 2.613 | 8.689 | 39.529 | 77.933 | 76 | 0.23 | 0.06 |
| I | 1 | 2.643 | 7.071 | 39.267 | 77.801 | 49 | 0.15 | 0.04 |
| I | 1 | 3.077 | 5.987 | 39.119 | 77.727 | 34 | 0.10 | 0.03 |
| I | 1 | 2.806 | 6.106 | 39.142 | 77.739 | 37 | 0.11 | 0.03 |
| I | 1 | 2.812 | 6.986 | 39.265 | 77.801 | 49 | 0.15 | 0.04 |
| I | 1 | 2.625 | 8.493 | 39.486 | 77.912 | 72 | 0.21 | 0.05 |
| I | 1 | 2.608 | 9.044 | 39.597 | 77.967 | 83 | 0.25 | 0.06 |
| I | 1 | 2.957 | 6.187 | 39.130 | 77.732 | 36 | 0.11 | 0.03 |
| I | 1 | 3.071 | 6.090 | 39.147 | 77.741 | 37 | 0.11 | 0.03 |
| I | 1 | 2.998 | 5.792 | 39.083 | 77.709 | 31 | 0.09 | 0.02 |

### Limits

As a test, six supercells were drawn from the harmonic phonons' own distribution of displacements, with zero-point motion. This is the rms force that the harmonic constants miss in them, as a share of the whole, at the first of 100, 300 and 600 K where it passes 40%. The test's supercell is smaller than the phonons', and has harmonic constants of its own. A large share need not shift an element's mean frequency much.

| T (K) | All atoms of S110 | Li | Na | Cu | Ga | Ag | I |
| --- | --- | --- | --- | --- | --- | --- | --- |
| 100 | 31% | 47% | 22% | 33% | 29% | 38% | 29% |
| 300 | 46% | 61% | 41% | 47% | 55% | 54% | 42% |

The motion is harmonic, so the peaks are symmetric. These values have no error bar of their own. For these phonons DFT's structure of S110 was relaxed afresh in the learned potential, which changed it by −0.4% in volume and up to 0.40 Å in an atom's place. The phonons are those of the result, which can differ from the search's structure too. In S110 46% of the rms force at 300 K isn't harmonic, so its values at that temperature and above are rough. For Li in S110 47% of the rms force isn't harmonic at 100 K, so that element's motion is rough from there. No separate long-range electric term is added to the phonons, so the splitting of longitudinal from transverse optical modes is missing at Γ and rough near it.

## Optical properties of Na3LiGa2Cu3Ag3I12 in polymorph S110

It is one ordered structure, in space group P1.

#### Set-up

The cell has 24 atoms, and these vectors in Å, which fix the axes x, y and z and all fractional coordinates: a₁ = (4.4370, 0.0029, 0.0204); a₂ = (-2.2061, 7.3329, 0.0116); a₃ = (-0.2028, -0.3677, 22.9362). The ground state is that of r²SCAN+rVV10 in VASP, at 600 eV on a 6×3×1 mesh, with 224 valence electrons.

```
       N       E                     dE             d eps       ncg     rms          rms(c)
DAV:   1    -0.431066529890E+03   -0.43107E+03   -0.87865E+00  4104   0.220E+01    0.631E+00
DAV:   2    -0.430753096577E+03    0.31343E+00   -0.37172E+00  3864   0.248E+01    0.508E+00
DAV:   3    -0.430757429218E+03   -0.43326E-02   -0.93656E-01  4616   0.727E+00    0.328E+00
DAV:   4    -0.430758265955E+03   -0.83674E-03   -0.16045E-01  4744   0.280E+00    0.265E+00
DAV:   5    -0.430763872326E+03   -0.56064E-02   -0.60083E-02  4440   0.229E+00    0.219E+00
DAV:   6    -0.430764179969E+03   -0.30764E-03   -0.79923E-02  4288   0.270E+00    0.113E+00
DAV:   7    -0.430763061620E+03    0.11183E-02   -0.41506E-02  4712   0.153E+00    0.119E+00
DAV:   8    -0.430763374249E+03   -0.31263E-03   -0.12704E-02  5000   0.428E-01    0.106E+00
DAV:   9    -0.430764110619E+03   -0.73637E-03   -0.32406E-03  4776   0.398E-01    0.130E+00
DAV:  10    -0.430760845611E+03    0.32650E-02   -0.37091E-02  4784   0.782E-01    0.371E+00
DAV:  11    -0.430763771051E+03   -0.29254E-02   -0.27283E-02  4760   0.710E-01    0.150E+00
DAV:  12    -0.430763113883E+03    0.65717E-03   -0.49675E-03  4592   0.307E-01    0.120E+00
DAV:  13    -0.430763358615E+03   -0.24473E-03   -0.20755E-03  4680   0.154E-01    0.253E-01
DAV:  14    -0.430763285421E+03    0.73194E-04   -0.54097E-04  4048   0.108E-01    0.196E-01
DAV:  15    -0.430763207590E+03    0.77831E-04   -0.15667E-04  4152   0.682E-02    0.166E-01
DAV:  16    -0.430763172459E+03    0.35132E-04   -0.82019E-05  3752   0.831E-02    0.113E-01
DAV:  17    -0.430763253743E+03   -0.81285E-04   -0.14967E-04  4440   0.102E-01    0.223E-01
DAV:  18    -0.430763196125E+03    0.57618E-04   -0.25762E-05  2776   0.240E-02    0.996E-02
DAV:  19    -0.430763198321E+03   -0.21962E-05   -0.17367E-06  1840   0.135E-02
   1 F= -.43076320E+03 E0= -.43076320E+03  d E =-.627672E-18
```

Its density was then held while many empty bands were found on other meshes. ε₂ is the sum of the squared dipoles of all the vertical transitions at each energy, broadened by Gaussians of 0.1 eV, since tetrahedra need too much memory in so large a cell. This treats electrons and holes as independent, so it has no excitons, no local fields and no transitions that need a phonon. These are the optical run's main settings.

```
ENCUT = 600
NBANDS = 326
ISMEAR = 0
SIGMA = 0.1
METAGGA = R2SCAN
LUSE_VDW = True
BPARAM = 11.95
CPARAM = 0.0093
ICHARG = 11
LOPTICS = True
OMEGAMAX = 120
NEDOS = 12001
CSHIFT = 1e-06
```

#### Convergence

Both meshes are moved off Γ by half a step, along each axis that has more than one point. A point that lies right on a light band's edge gives that edge too much weight. Here the edge isn't at Γ, so the mesh whose least direct gap is nearer the true one may overshoot, and the other fall short.

On the 7×4×1 mesh VASP's real part begins with the static tensor:

```
  frequency dependent      REAL DIELECTRIC FUNCTION (independent particle, no local field effects) density-density
     E(ev)        X           Y           Z
    0.000000    5.390058    5.347771    5.228251
```

On the 9×5×2 mesh VASP's real part begins with the static tensor:

```
  frequency dependent      REAL DIELECTRIC FUNCTION (independent particle, no local field effects) density-density
     E(ev)        X           Y           Z
    0.000000    5.409381    5.347275    5.215161
```

| Mesh | Distinct points | Bands | Complete to (eV) | Least direct gap (eV) | ε₁(0) along x | Along y | Along z | Mean |
| --- | --- | --- | --- | --- | --- | --- | --- | --- |
| 7×4×1 | 14 | 336 | 23.2 | 1.885 | 5.389 | 5.347 | 5.227 | 5.321 |
| 9×5×2 | 45 | 336 | 23.1 | 1.835 | 5.408 | 5.346 | 5.214 | 5.323 |

A run is complete up to its top band's lowest level, measured from the valence top. VASP rounds the number of bands up to suit its processors, so two meshes can have unlike numbers. The finer mesh is the one used from here on. As a check, the static limit was also summed directly from the dipoles at the mesh's points, as ε = 1 + (8π e²/V) Σ w r²/ΔE, where r² is the squared dipole as a mean over x, y and z, with e² = 14.400 eV Å, V = 746.46 Å³ and w each point's weight with its spins. That gives 5.323, against 5.324 from VASP. Up to 21 eV, where both runs are complete, this sum is 5.289 on the coarser mesh and 5.291 on the finer. The table shows how this sum and the oscillator strengths build up with the transitions' energy.

| Up to (eV) | ε₁(0) so far | Electrons' worth of strength |
| --- | --- | --- |
| 2 | 1.037 | 0.08 |
| 3 | 1.281 | 0.96 |
| 4 | 1.872 | 4.98 |
| 5 | 2.582 | 12.84 |
| 6 | 3.185 | 22.68 |
| 7 | 3.790 | 36.57 |
| 8 | 4.302 | 52.09 |
| 9 | 4.652 | 65.65 |
| 10 | 4.866 | 76.04 |
| 12 | 5.067 | 88.80 |
| 14 | 5.158 | 97.02 |
| 16 | 5.217 | 104.23 |
| 18 | 5.258 | 110.52 |
| 20 | 5.283 | 115.32 |
| 22 | 5.298 | 119.06 |
| 24 | 5.309 | 122.14 |
| 26 | 5.315 | 124.15 |
| 28 | 5.317 | 125.02 |
| 30 | 5.318 | 125.38 |
| all | 5.323 | 130.75 |

A complete set of bands would give about the cell's 224 electrons, so 93 are missing, all in transitions above 23.1 eV. One electron's strength at the energy ΔE adds (4π e² ħ²/mV)/ΔE² = 1.85 eV²/ΔE² to the static permittivity. So the permittivity here is too low, by at most 93 × 1.85/23.1² = 0.32, and by less as far as those transitions lie higher.

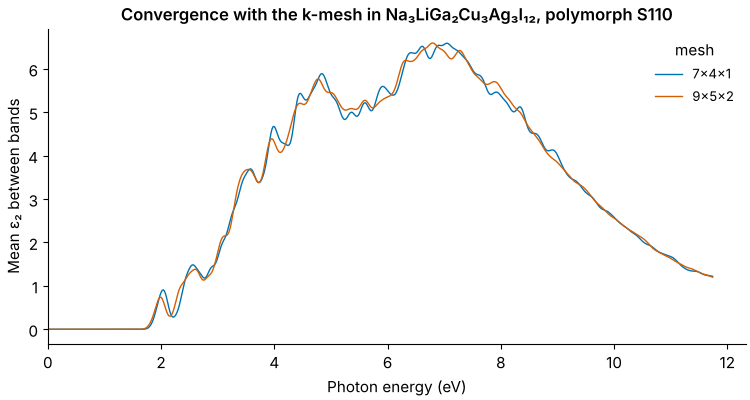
The mean ε₂ of transitions between bands on each k-mesh, as calculated, with no shift and no further smoothing.

#### The gap

The band edges were sought on the finer mesh and in a further run at the held density, at Γ and at the band edges' own points. These are VASP's levels in eV round the gap, where the edges and the least direct gap lie.

```
 k-point     2 :       0.0000    0.0000   -0.5000
  band No.  band energies     occupation
    111       3.0586      2.00000
    112       3.1660      2.00000
    113       4.9186      0.00000
    114       5.3875      0.00000
 k-point     3 :       0.0000   -0.2500    0.0000
  band No.  band energies     occupation
    111       2.9910      2.00000
    112       3.0146      2.00000
    113       4.8771      0.00000
    114       5.4990      0.00000
```

So r²SCAN+rVV10 has the valence top at (0, 0, -0.5) and the conduction bottom at (0, -0.25, 0), and its gap is 4.8771 − 3.1660 = 1.711 eV. The least direct gap is 1.753 eV, at (0, 0, -0.5).

A semilocal functional tends to make gaps too narrow, so the levels were calculated again in the hybrid HSE06. A gap needs fewer k-points than a spectrum does. It was run at 500 eV on a 4×2×1 mesh, with the band edges' own points added at no weight where the mesh lacks them. r²SCAN was run first with the same settings and no rVV10, to give the starting orbitals and a gap to compare with.

```
 k-point     7 :       0.0000    0.0000   -0.5000
  band No.  band energies     occupation
    111       3.0820      2.00000
    112       3.1874      2.00000
    113       4.9478      0.00000
    114       5.4389      0.00000
 k-point     8 :       0.0000   -0.2500    0.0000
  band No.  band energies     occupation
    111       3.0155      2.00000
    112       3.0385      2.00000
    113       4.9054      0.00000
    114       5.5441      0.00000
 k-point     1 :       0.0000    0.0000    0.0000
  band No.  band energies     occupation
    111       3.0824      2.00000
    112       3.1872      2.00000
    113       4.9474      0.00000
    114       5.4222      0.00000
```

Its gap is 4.9054 − 3.1874 = 1.718 eV, and its least direct gap among these few points 1.760 eV. The hybrid then took these settings and cycles.

```
ENCUT = 500
NBANDS = 128
GGA = PE
LHFCALC = True
HFSCREEN = 0.20787
PRECFOCK = Fast
```

```
       N       E                     dE             d eps       ncg     rms          rms(c)
DAV:   1    -0.631395795413E+02   -0.63140E+02   -0.29357E+00  3320   0.182E+01    0.184E+00
DAV:   2    -0.632352527787E+02   -0.95673E-01   -0.11017E+00  2828   0.597E+00    0.255E+00
DAV:   3    -0.632313833833E+02    0.38694E-02   -0.14571E-01  3272   0.273E+00    0.287E+00
DAV:   4    -0.632288455338E+02    0.25378E-02   -0.45986E-02  3384   0.137E+00    0.258E+00
DAV:   5    -0.632283705008E+02    0.47503E-03   -0.78000E-03  2532   0.594E-01    0.207E+00
DAV:   6    -0.632278445673E+02    0.52593E-03   -0.11368E-03  1548   0.316E-01    0.163E+00
DAV:   7    -0.632276946460E+02    0.14992E-03   -0.11581E-03  1500   0.167E-01
   1 F= -.63227695E+02 E0= -.63227695E+02  d E =-.121843E-76
```

These are its levels at every point that was run.

```
 k-point     1 :       0.0000    0.0000    0.0000
  band No.  band energies     occupation
    111       2.3338      2.00000
    112       2.4874      2.00000
    113       5.0824      0.00000
    114       5.5985      0.00000
 k-point     2 :       0.2500    0.0000    0.0000
  band No.  band energies     occupation
    111       2.0964      2.00000
    112       2.2507      2.00000
    113       5.4965      0.00000
    114       6.0379      0.00000
 k-point     3 :       0.5000    0.0000    0.0000
  band No.  band energies     occupation
    111       1.6796      2.00000
    112       1.8367      2.00000
    113       5.2865      0.00000
    114       5.8235      0.00000
 k-point     4 :       0.0000    0.5000    0.0000
  band No.  band energies     occupation
    111       2.1360      2.00000
    112       2.1490      2.00000
    113       5.0898      0.00000
    114       5.6528      0.00000
 k-point     5 :       0.2500    0.5000    0.0000
  band No.  band energies     occupation
    111       1.9061      2.00000
    112       2.0566      2.00000
    113       5.4464      0.00000
    114       6.0664      0.00000
 k-point     6 :       0.5000    0.5000    0.0000
  band No.  band energies     occupation
    111       1.6942      2.00000
    112       1.7998      2.00000
    113       5.2836      0.00000
    114       5.8284      0.00000
 k-point     7 :       0.0000    0.0000   -0.5000
  band No.  band energies     occupation
    111       2.3320      2.00000
    112       2.4840      2.00000
    113       5.0836      0.00000
    114       5.6137      0.00000
 k-point     8 :       0.0000   -0.2500    0.0000
  band No.  band energies     occupation
    111       2.2694      2.00000
    112       2.2854      2.00000
    113       5.0390      0.00000
    114       5.7321      0.00000
```

The valence top lies at Γ and the conduction bottom at (0, -0.25, 0), so the gap is 5.0390 − 2.4874 = 2.552 eV. Among these points the least direct gap is 2.595 eV, at Γ. At the same settings the hybrid thus changes the gap by +0.834 eV. Those settings, with no rVV10, a lower cutoff and fewer points, take the gap from r²SCAN+rVV10's 1.711 to 1.718 eV, which no error bar here covers. Against the gap of the spectrum's own bands, HSE06's lies 2.5516 − 1.7111 = 0.8405 eV higher. Moving all their empty levels up by that puts their least direct gap at 1.753 + 0.840 = 2.59 eV.

For an error bar both were run again on a 3×2×1 mesh. First r²SCAN, then HSE06:

```
 k-point     5 :       0.0000    0.0000   -0.5000
  band No.  band energies     occupation
    111       3.0894      2.00000
    112       3.1945      2.00000
    113       4.9475      0.00000
    114       5.4424      0.00000
 k-point     6 :       0.0000   -0.2500    0.0000
  band No.  band energies     occupation
    111       3.0230      2.00000
    112       3.0462      2.00000
    113       4.9047      0.00000
    114       5.5466      0.00000
```

```
 k-point     1 :       0.0000    0.0000    0.0000
  band No.  band energies     occupation
    111       2.3321      2.00000
    112       2.4939      2.00000
    113       5.0845      0.00000
    114       5.6046      0.00000
 k-point     6 :       0.0000   -0.2500    0.0000
  band No.  band energies     occupation
    111       2.2693      2.00000
    112       2.2897      2.00000
    113       5.0407      0.00000
    114       5.7372      0.00000
```

Here the gaps are 4.9047 − 3.1945 = 1.710 eV and 5.0407 − 2.4939 = 2.547 eV, so the hybrid's change is +0.837 eV. HSE06's gaps on the two meshes differ by |2.5516 − 2.5468| = 0.0048 eV.

Heavy atoms' orbitals make up part of the band edges, so r²SCAN was also run with spinors and spin–orbit coupling, self-consistently on a 3×2×1 mesh with the band edges' own points added. These are the edges without the coupling, and then with it, where each level holds one electron.

```
 k-point     5 :       0.0000    0.0000   -0.5000
  band No.  band energies     occupation
    111       3.0892      2.00000
    112       3.1943      2.00000
    113       4.9476      0.00000
    114       5.4423      0.00000
 k-point     6 :       0.0000   -0.2500    0.0000
  band No.  band energies     occupation
    111       3.0227      2.00000
    112       3.0460      2.00000
    113       4.9048      0.00000
    114       5.5466      0.00000
```

```
 k-point     7 :       0.0000    0.0000   -0.5000
  band No.  band energies     occupation
    221       3.1794      1.00000
    222       3.1794      1.00000
    223       3.2913      1.00000
    224       3.2913      1.00000
    225       4.9534      0.00000
    226       4.9534      0.00000
    227       5.4484      0.00000
    228       5.4484      0.00000
 k-point     8 :       0.0000   -0.2500    0.0000
  band No.  band energies     occupation
    221       2.9834      1.00000
    222       3.0801      1.00000
    223       3.1249      1.00000
    224       3.1471      1.00000
    225       4.9063      0.00000
    226       4.9166      0.00000
    227       5.5392      0.00000
    228       5.5565      0.00000
```

The gap goes from 4.9048 − 3.1943 = 1.710 eV to 4.9063 − 3.2913 = 1.615 eV, a change of -0.095 eV. Added to HSE06's gap, that gives 2.46 eV. The spectrum below leaves the coupling out.

#### Which transitions are allowed

A transition's oscillator strength along an axis is f = ΔE |r|² / (ħ²/2m), with r the dipole between its two states, read from VASP's file WAVEDER. It is added up over degenerate levels, for one spin. ħ²/2m is 3.810 eV Å². Here and below, physical constants are CODATA's. V1 is the highest filled band and C1 the lowest empty one. Here a transition counts as allowed if f reaches 0.05 along some axis, as forbidden if it stays under 0.001, and as weak in between. These are the lowest at the points of the further run, among those from at most the 11 highest filled bands to at most the 7 lowest empty ones, with r²SCAN+rVV10's own energies.

At (-0.056, 0.1, 0.25):

| ΔE (eV) | From | To | r² along x, y, z (Å²) | f along x | f along y | f along z | Kind |
| --- | --- | --- | --- | --- | --- | --- | --- |
| 1.835 | V1 (Cu d 58% and I p 32%) | C1 (I p 24%, Ga s 16%, Ga p 16%, I s 12% and Ag s 11%) | 0.0015, 0.1429, 0.1836 | 0.0007 | 0.0688 | 0.0884 | allowed |
| 1.921 | V2 (Cu d 60% and I p 30%) | C1 (I p 24%, Ga s 16%, Ga p 16%, I s 12% and Ag s 11%) | 0.3944, 0.0959, 0.0575 | 0.1989 | 0.0483 | 0.0290 | allowed |
| 1.996 | V3 (Cu d 59% and I p 30%) | C1 (I p 24%, Ga s 16%, Ga p 16%, I s 12% and Ag s 11%) | 0.0238, 0.5244, 0.7491 | 0.0125 | 0.2748 | 0.3925 | allowed |
| 2.216 | V4 (Cu d 64% and I p 25%) | C1 (I p 24%, Ga s 16%, Ga p 16%, I s 12% and Ag s 11%) | 0.0073, 0.1307, 0.0356 | 0.0043 | 0.0760 | 0.0207 | allowed |
| 2.297 | V5 (Cu d 65% and I p 25%) | C1 (I p 24%, Ga s 16%, Ga p 16%, I s 12% and Ag s 11%) | 0.0015, 0.0412, 0.0073 | 0.0009 | 0.0248 | 0.0044 | weak |
| 2.347 | V1 (Cu d 58% and I p 32%) | C2 (I s 30%, I p 21%, Cu s 17% and Ag s 13%) | 0.0322, 1.4720, 0.3739 | 0.0198 | 0.9070 | 0.2304 | allowed |
| 2.434 | V2 (Cu d 60% and I p 30%) | C2 (I s 30%, I p 21%, Cu s 17% and Ag s 13%) | 1.2714, 0.0190, 0.0424 | 0.8121 | 0.0121 | 0.0271 | allowed |
| 2.502 | V6 (Cu d 46% and I p 33%) | C1 (I p 24%, Ga s 16%, Ga p 16%, I s 12% and Ag s 11%) | 0.0023, 0.2157, 0.0096 | 0.0015 | 0.1417 | 0.0063 | allowed |
| 2.509 | V3 (Cu d 59% and I p 30%) | C2 (I s 30%, I p 21%, Cu s 17% and Ag s 13%) | 0.0945, 0.2088, 0.2350 | 0.0622 | 0.1375 | 0.1548 | allowed |
| 2.632 | V7 (Cu d 67% and I p 22%) | C1 (I p 24%, Ga s 16%, Ga p 16%, I s 12% and Ag s 11%) | 0.0685, 0.0990, 0.0058 | 0.0473 | 0.0684 | 0.0040 | allowed |
| 2.665 | V1 (Cu d 58% and I p 32%) | C3 (Ga p 29%, I s 18% and I p 16%) | 0.0219, 0.0207, 0.0219 | 0.0153 | 0.0144 | 0.0153 | weak |
| 2.667 | V8 (Cu d 62% and I p 23%) | C1 (I p 24%, Ga s 16%, Ga p 16%, I s 12% and Ag s 11%) | 0.0441, 0.2194, 0.0267 | 0.0309 | 0.1536 | 0.0187 | allowed |

At (0, 0, -0.5):

| ΔE (eV) | From | To | r² along x, y, z (Å²) | f along x | f along y | f along z | Kind |
| --- | --- | --- | --- | --- | --- | --- | --- |
| 1.753 | V1 (Cu d 57% and I p 32%) | C1 (I p 23%, Ga s 17%, Ga p 16%, I s 11% and Ag s 10%) | 0.0000, 0.0196, 0.1827 | 0.0000 | 0.0090 | 0.0840 | allowed |
| 1.860 | V2 (Cu d 63% and I p 30%) | C1 (I p 23%, Ga s 17%, Ga p 16%, I s 11% and Ag s 10%) | 0.4690, 0.0055, 0.0046 | 0.2290 | 0.0027 | 0.0022 | allowed |
| 1.933 | V3 (Cu d 58% and I p 31%) | C1 (I p 23%, Ga s 17%, Ga p 16%, I s 11% and Ag s 10%) | 0.0032, 0.6255, 0.9059 | 0.0016 | 0.3173 | 0.4597 | allowed |
| 2.151 | V4 (Cu d 64% and I p 25%) | C1 (I p 23%, Ga s 17%, Ga p 16%, I s 11% and Ag s 10%) | 0.0000, 0.0078, 0.0481 | 0.0000 | 0.0044 | 0.0271 | weak |
| 2.222 | V1 (Cu d 57% and I p 32%) | C2 (I s 32%, Cu s 19%, I p 18% and Ag s 12%) | 0.0022, 1.9473, 0.4571 | 0.0013 | 1.1355 | 0.2665 | allowed |
| 2.247 | V5 (Cu d 68% and I p 24%) | C1 (I p 23%, Ga s 17%, Ga p 16%, I s 11% and Ag s 10%) | 0.0012, 0.0020, 0.0001 | 0.0007 | 0.0012 | 0.0001 | weak |
| 2.329 | V2 (Cu d 63% and I p 30%) | C2 (I s 32%, Cu s 19%, I p 18% and Ag s 12%) | 1.7452, 0.0040, 0.0003 | 1.0668 | 0.0024 | 0.0002 | allowed |
| 2.402 | V3 (Cu d 58% and I p 31%) | C2 (I s 32%, Cu s 19%, I p 18% and Ag s 12%) | 0.0118, 0.2244, 0.2732 | 0.0074 | 0.1415 | 0.1722 | allowed |
| 2.454 | V6 (Cu d 40%, I p 35% and Ag d 12%) | C1 (I p 23%, Ga s 17%, Ga p 16%, I s 11% and Ag s 10%) | 0.0018, 0.2250, 0.0000 | 0.0011 | 0.1449 | 0.0000 | allowed |
| 2.562 | V1 (Cu d 57% and I p 32%) | C3 (Ga p 26%, I s 18%, I p 13%, Cu s 12% and Ag s 12%) | 0.0007, 0.0797, 0.0380 | 0.0004 | 0.0536 | 0.0256 | allowed |
| 2.579 | V7 (Cu d 70% and I p 21%) | C1 (I p 23%, Ga s 17%, Ga p 16%, I s 11% and Ag s 10%) | 0.1489, 0.0000, 0.0002 | 0.1008 | 0.0000 | 0.0001 | allowed |
| 2.599 | V8 (Cu d 61% and I p 22%) | C1 (I p 23%, Ga s 17%, Ga p 16%, I s 11% and Ag s 10%) | 0.0007, 0.2905, 0.0098 | 0.0005 | 0.1982 | 0.0067 | allowed |

At (0, -0.25, 0):

| ΔE (eV) | From | To | r² along x, y, z (Å²) | f along x | f along y | f along z | Kind |
| --- | --- | --- | --- | --- | --- | --- | --- |
| 1.863 | V1 (Cu d 64% and I p 28%) | C1 (I p 22%, Ga p 17%, I s 15%, Ag s 14% and Ga s 12%) | 0.5605, 0.0148, 0.0998 | 0.2740 | 0.0072 | 0.0488 | allowed |
| 1.886 | V2 (Cu d 64% and I p 27%) | C1 (I p 22%, Ga p 17%, I s 15%, Ag s 14% and Ga s 12%) | 0.0905, 0.1081, 0.5733 | 0.0448 | 0.0535 | 0.2838 | allowed |
| 2.059 | V3 (Cu d 61% and I p 28%) | C1 (I p 22%, Ga p 17%, I s 15%, Ag s 14% and Ga s 12%) | 0.0007, 0.1902, 0.2930 | 0.0004 | 0.1028 | 0.1584 | allowed |
| 2.186 | V4 (Cu d 68% and I p 25%) | C1 (I p 22%, Ga p 17%, I s 15%, Ag s 14% and Ga s 12%) | 0.0673, 0.0001, 0.0001 | 0.0386 | 0.0001 | 0.0000 | weak |
| 2.230 | V5 (Cu d 69% and I p 22%) | C1 (I p 22%, Ga p 17%, I s 15%, Ag s 14% and Ga s 12%) | 0.0002, 0.1979, 0.0274 | 0.0001 | 0.1158 | 0.0161 | allowed |
| 2.385 | V6 (Cu d 67% and I p 24%) | C1 (I p 22%, Ga p 17%, I s 15%, Ag s 14% and Ga s 12%) | 0.0915, 0.0019, 0.0009 | 0.0573 | 0.0012 | 0.0006 | allowed |
| 2.436 | V7 (Cu d 59% and I p 28%) | C1 (I p 22%, Ga p 17%, I s 15%, Ag s 14% and Ga s 12%) | 0.0008, 0.3194, 0.0471 | 0.0005 | 0.2041 | 0.0301 | allowed |
| 2.484 | V1 (Cu d 64% and I p 28%) | C2 (I s 23%, Ga p 19%, Cu s 18% and I p 16%) | 1.2326, 0.0129, 0.0281 | 0.8037 | 0.0084 | 0.0183 | allowed |
| 2.508 | V2 (Cu d 64% and I p 27%) | C2 (I s 23%, Ga p 19%, Cu s 18% and I p 16%) | 0.2029, 0.0693, 0.3609 | 0.1336 | 0.0456 | 0.2376 | allowed |
| 2.671 | V8 (I p 40%, Cu d 33%, Ag d 13% and Ga s 10%) | C1 (I p 22%, Ga p 17%, I s 15%, Ag s 14% and Ga s 12%) | 0.0138, 0.1112, 0.0098 | 0.0097 | 0.0779 | 0.0069 | allowed |
| 2.681 | V3 (Cu d 61% and I p 28%) | C2 (I s 23%, Ga p 19%, Cu s 18% and I p 16%) | 0.0012, 0.3274, 0.0022 | 0.0008 | 0.2304 | 0.0015 | allowed |
| 2.693 | V1 (Cu d 64% and I p 28%) | C3 (Ga p 30%, I p 19% and I s 15%) | 0.0636, 0.0139, 0.0016 | 0.0449 | 0.0099 | 0.0011 | weak |

At Γ:

| ΔE (eV) | From | To | r² along x, y, z (Å²) | f along x | f along y | f along z | Kind |
| --- | --- | --- | --- | --- | --- | --- | --- |
| 1.753 | V1 (Cu d 57% and I p 32%) | C1 (I p 23%, Ga s 17%, Ga p 17%, I s 11% and Ag s 10%) | 0.0000, 0.0006, 0.1427 | 0.0000 | 0.0003 | 0.0656 | allowed |
| 1.860 | V2 (Cu d 63% and I p 30%) | C1 (I p 23%, Ga s 17%, Ga p 17%, I s 11% and Ag s 10%) | 0.3580, 0.0018, 0.0027 | 0.1747 | 0.0009 | 0.0013 | allowed |
| 1.934 | V3 (Cu d 58% and I p 31%) | C1 (I p 23%, Ga s 17%, Ga p 17%, I s 11% and Ag s 10%) | 0.0026, 0.5882, 0.8091 | 0.0013 | 0.2986 | 0.4107 | allowed |
| 2.148 | V4 (Cu d 64% and I p 25%) | C1 (I p 23%, Ga s 17%, Ga p 17%, I s 11% and Ag s 10%) | 0.0000, 0.0039, 0.0479 | 0.0000 | 0.0022 | 0.0270 | weak |
| 2.204 | V1 (Cu d 57% and I p 32%) | C2 (I s 33%, Cu s 20%, I p 17% and Ag s 14%) | 0.0021, 2.0237, 0.4829 | 0.0012 | 1.1706 | 0.2793 | allowed |
| 2.249 | V5 (Cu d 69% and I p 24%) | C1 (I p 23%, Ga s 17%, Ga p 17%, I s 11% and Ag s 10%) | 0.0001, 0.0000, 0.0002 | 0.0001 | 0.0000 | 0.0001 | forbidden |
| 2.311 | V2 (Cu d 63% and I p 30%) | C2 (I s 33%, Cu s 20%, I p 17% and Ag s 14%) | 1.8543, 0.0046, 0.0004 | 1.1247 | 0.0028 | 0.0002 | allowed |
| 2.385 | V3 (Cu d 58% and I p 31%) | C2 (I s 33%, Cu s 20%, I p 17% and Ag s 14%) | 0.0100, 0.2615, 0.3029 | 0.0063 | 0.1637 | 0.1896 | allowed |
| 2.454 | V6 (Cu d 41%, I p 35% and Ag d 11%) | C1 (I p 23%, Ga s 17%, Ga p 17%, I s 11% and Ag s 10%) | 0.0011, 0.2134, 0.0235 | 0.0007 | 0.1375 | 0.0151 | allowed |
| 2.521 | V1 (Cu d 57% and I p 32%) | C3 (Ga p 27%, I s 19%, Cu s 13%, I p 10% and I d 10%) | 0.0004, 0.0385, 0.0373 | 0.0003 | 0.0255 | 0.0247 | weak |
| 2.578 | V7 (Cu d 70% and I p 22%) | C1 (I p 23%, Ga s 17%, Ga p 17%, I s 11% and Ag s 10%) | 0.2215, 0.0003, 0.0000 | 0.1499 | 0.0002 | 0.0000 | allowed |
| 2.599 | V4 (Cu d 64% and I p 25%) | C2 (I s 33%, Cu s 20%, I p 17% and Ag s 14%) | 0.0003, 0.0187, 0.0112 | 0.0002 | 0.0128 | 0.0076 | weak |

The lowest transition, at (0, 0, -0.5), goes from Cu d 57% and I p 32% to I p 23%, Ga s 17%, Ga p 16%, I s 11% and Ag s 10%. It is allowed, with f = 0.084 along z.

#### The spectrum

These are rows of VASP's imaginary part, every 0.1 eV and then every 0.5, on the 9×5×2 mesh, from just under the gap, before any shift.

```
  frequency dependent IMAGINARY DIELECTRIC FUNCTION (independent particle, no local field effects) density-density
     E(ev)      X         Y         Z
    1.500000    0.000000    0.000001    0.000001
    1.600000    0.000022    0.000227    0.000394
    1.700000    0.003341    0.010872    0.020327
    1.800000    0.091860    0.098099    0.187772
    1.900000    0.440408    0.348188    0.633324
    2.000000    0.493243    0.602733    1.104912
    2.100000    0.241896    0.358333    0.610417
    2.200000    0.201850    0.453256    0.464254
    2.300000    0.521612    1.040606    0.911463
    2.400000    1.093089    1.303155    0.887886
    2.500000    1.582604    1.248476    1.006061
    2.600000    1.675239    1.363765    1.091734
    2.700000    1.086348    1.716613    0.816568
    2.800000    0.900207    1.709644    0.915634
    2.900000    1.206646    1.575444    1.186741
    3.000000    1.523708    2.302196    1.556001
    3.100000    1.781301    2.964833    1.716038
    3.200000    2.106721    2.868913    1.755056
    3.300000    2.776006    3.555272    2.360143
    3.400000    3.582309    4.253204    2.568937
    3.500000    4.779918    3.686199    2.530067
    3.600000    5.078104    3.436035    2.403523
    3.700000    4.443962    3.246322    2.525600
    3.800000    4.677636    3.136183    2.967124
    3.900000    5.171148    3.597438    3.967650
    4.000000    4.908736    3.555690    4.507016
    4.100000    4.531165    3.357804    4.339014
    4.200000    5.139901    3.587319    4.102355
    4.300000    5.820095    4.020726    4.407739
    4.400000    5.653231    4.522595    5.265892
    4.500000    5.075596    5.150104    5.340717
    4.600000    5.028967    5.392868    5.447679
    4.700000    5.639552    5.822242    5.443878
    4.800000    5.925055    5.787855    5.536992
    4.900000    5.450599    5.421592    5.693663
    5.000000    5.452724    5.355240    5.574703
    5.100000    5.330407    5.020102    5.572551
    5.200000    5.102896    4.716174    5.414399
    5.300000    4.916638    5.050662    5.188757
    5.400000    4.677056    5.267447    5.274687
    5.500000    4.729264    5.095263    5.569939
    5.600000    5.007427    5.116692    5.699724
    5.700000    4.951639    4.957079    5.466532
    5.800000    4.935977    5.206511    5.339363
    5.900000    5.121994    5.297264    5.431027
    6.000000    5.302768    5.194846    5.549500
    6.100000    5.345414    5.314035    5.754668
    6.200000    5.988134    5.509757    6.058760
    6.300000    6.780740    5.773738    6.038077
    6.400000    6.985490    5.784116    5.750446
    6.500000    6.875626    5.923704    5.928002
    6.600000    6.735606    6.385531    6.134365
    6.700000    6.785663    6.639408    6.069227
    6.800000    6.893677    6.795142    6.090681
    6.900000    6.590111    6.878977    6.009678
    7.000000    6.438875    6.852988    5.923769
    7.100000    6.191227    6.610581    5.926998
    7.200000    6.377725    6.586249    5.997522
    7.300000    6.663329    6.644355    5.922891
    7.400000    6.339362    6.522926    5.694233
    7.500000    5.956955    6.234934    5.624374
    7.600000    5.706943    5.866812    5.820040
    7.700000    5.495955    5.764195    5.785664
    7.800000    5.428250    5.833326    5.731377
    7.900000    5.367328    5.844270    5.906448
    8.000000    5.226487    5.655149    5.762964
    8.100000    5.252415    5.365924    5.455646
    8.200000    5.117487    5.141039    5.308876
    8.300000    4.678995    5.074691    5.408089
    8.400000    4.501451    4.899745    5.240622
    8.500000    4.406293    4.564860    4.947461
    8.600000    4.295800    4.395893    4.757745
    8.700000    4.071825    4.302412    4.528277
    8.800000    3.821206    4.179063    4.241869
    8.900000    3.732065    3.996881    4.137244
    9.000000    3.736952    3.892306    3.932650
    9.100000    3.638893    3.798316    3.650223
    9.200000    3.537628    3.517714    3.587855
    9.300000    3.338796    3.389208    3.500776
    9.400000    3.226293    3.354266    3.410423
    9.500000    3.128874    3.197832    3.325846
    9.600000    3.005429    3.055352    3.115684
    9.700000    2.897558    2.909253    2.929294
    9.800000    2.798530    2.770091    2.806238
    9.900000    2.703319    2.592746    2.675270
   10.000000    2.604442    2.495390    2.570318
   10.100000    2.491651    2.405628    2.481433
   10.200000    2.361181    2.290766    2.408111
   10.300000    2.276245    2.229378    2.301852
   10.400000    2.184465    2.190345    2.179648
   10.500000    2.038848    2.116881    2.152068
   10.600000    1.909463    1.973523    2.062170
   10.700000    1.822959    1.834895    1.896562
   10.800000    1.755206    1.752028    1.807997
   10.900000    1.687447    1.705022    1.714323
   11.000000    1.604916    1.662242    1.642375
   11.100000    1.507254    1.579392    1.572734
   11.200000    1.459922    1.488048    1.500894
   11.300000    1.429680    1.404534    1.429642
   11.400000    1.381501    1.374505    1.375718
   11.500000    1.306537    1.303952    1.331075
   11.600000    1.245407    1.248117    1.302488
   11.700000    1.198698    1.215201    1.244367
   12.000000    1.125692    1.143040    1.146503
   12.500000    0.984014    1.024574    1.018979
   13.000000    0.885967    0.938365    0.901374
   13.500000    0.823005    0.864567    0.847746
   14.000000    0.755011    0.790625    0.769569
   14.500000    0.715268    0.734012    0.757491
   15.000000    0.672842    0.689102    0.728828
   15.500000    0.659305    0.679943    0.654852
   16.000000    0.638433    0.622763    0.626629
   16.500000    0.571026    0.561708    0.551568
   17.000000    0.546102    0.531503    0.522543
   17.500000    0.487039    0.498728    0.489463
   18.000000    0.452140    0.455788    0.461464
   18.500000    0.410533    0.403133    0.405964
   19.000000    0.350676    0.346295    0.355085
   19.500000    0.331310    0.325727    0.327256
   20.000000    0.298799    0.296083    0.301988
   20.500000    0.281071    0.273475    0.284327
   21.000000    0.252302    0.256311    0.268443
   21.500000    0.238223    0.234447    0.242512
   22.000000    0.219499    0.223160    0.228297
   22.500000    0.208862    0.209753    0.210138
   23.000000    0.194498    0.196696    0.190729
```

Every transition under 30 eV was moved up by the 0.840 eV that brings the gap to HSE06's, with its dipole kept, and ε₁ was found again. That takes the mean static permittivity from 5.32 to 4.75, with principal values from 4.66 to 4.82.

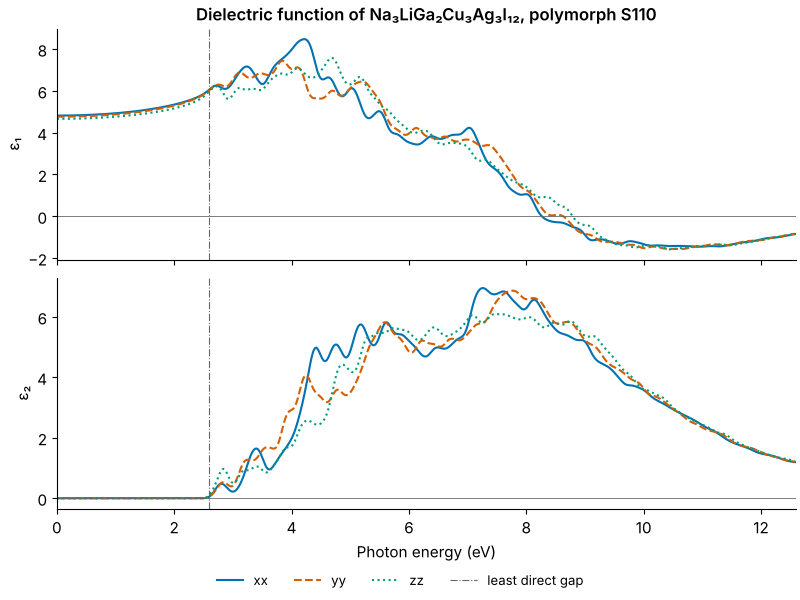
The real (top) and imaginary (bottom) diagonal parts of the dielectric tensor from independent transitions in r²SCAN+rVV10, moved up by 0.84 eV to HSE06's gap, smoothed by 0.05 eV.

The table gives the tensor that results, in the axes above, each value as a mean over 0.02 eV. The complex index is n + ik = √ε, the absorption coefficient is α = 4πk/λ, and the reflectance face on is |(√ε − 1)/(√ε + 1)|². In the table n, k and α are those of the mean of the tensor's diagonal, and R is the mean over its three principal polarisations.

| Energy (eV) | ε₁ xx | ε₁ yy | ε₁ zz | ε₁ xy | ε₁ xz | ε₁ yz | ε₂ xx | ε₂ yy | ε₂ zz | ε₂ xy | ε₂ xz | ε₂ yz | n | k | α (1/µm) | R (%) |
| --- | --- | --- | --- | --- | --- | --- | --- | --- | --- | --- | --- | --- | --- | --- | --- | --- |
| 0.0 | 4.82 | 4.76 | 4.66 | 0.00 | 0.01 | 0.01 | 0.00 | 0.00 | 0.00 | 0.00 | 0.00 | 0.00 | 2.179 | 0.000 | 0.00 | 13.8 |
| 0.5 | 4.85 | 4.79 | 4.69 | 0.00 | 0.01 | 0.01 | 0.00 | 0.00 | 0.00 | 0.00 | 0.00 | 0.00 | 2.185 | 0.000 | 0.00 | 13.8 |
| 1.0 | 4.93 | 4.87 | 4.76 | 0.00 | 0.01 | 0.01 | 0.00 | 0.00 | 0.00 | 0.00 | 0.00 | 0.00 | 2.204 | 0.000 | 0.00 | 14.1 |
| 1.5 | 5.08 | 5.03 | 4.91 | 0.00 | 0.01 | 0.02 | 0.00 | 0.00 | 0.00 | 0.00 | 0.00 | 0.00 | 2.238 | 0.000 | 0.00 | 14.6 |
| 1.6 | 5.13 | 5.07 | 4.95 | 0.00 | 0.01 | 0.03 | 0.00 | 0.00 | 0.00 | 0.00 | 0.00 | 0.00 | 2.247 | 0.000 | 0.00 | 14.8 |
| 1.7 | 5.17 | 5.12 | 4.99 | 0.00 | 0.01 | 0.03 | 0.00 | 0.00 | 0.00 | 0.00 | 0.00 | 0.00 | 2.257 | 0.000 | 0.00 | 14.9 |
| 1.8 | 5.22 | 5.17 | 5.04 | 0.00 | 0.01 | 0.04 | 0.00 | 0.00 | 0.00 | 0.00 | 0.00 | 0.00 | 2.269 | 0.000 | 0.00 | 15.1 |
| 1.9 | 5.28 | 5.23 | 5.10 | 0.00 | 0.01 | 0.04 | 0.00 | 0.00 | 0.00 | 0.00 | 0.00 | 0.00 | 2.281 | 0.000 | 0.00 | 15.2 |
| 2.0 | 5.34 | 5.30 | 5.16 | 0.00 | 0.02 | 0.05 | 0.00 | 0.00 | 0.00 | 0.00 | 0.00 | 0.00 | 2.295 | 0.000 | 0.00 | 15.4 |
| 2.1 | 5.42 | 5.37 | 5.23 | 0.00 | 0.02 | 0.06 | 0.00 | 0.00 | 0.00 | 0.00 | 0.00 | 0.00 | 2.311 | 0.000 | 0.00 | 15.7 |
| 2.2 | 5.50 | 5.45 | 5.32 | 0.00 | 0.02 | 0.07 | 0.00 | 0.00 | 0.00 | 0.00 | 0.00 | 0.00 | 2.328 | 0.000 | 0.00 | 15.9 |
| 2.3 | 5.59 | 5.55 | 5.41 | 0.00 | 0.02 | 0.08 | 0.00 | 0.00 | 0.00 | 0.00 | 0.00 | 0.00 | 2.349 | 0.000 | 0.00 | 16.2 |
| 2.4 | 5.70 | 5.67 | 5.54 | 0.00 | 0.02 | 0.10 | 0.00 | 0.00 | 0.00 | 0.00 | 0.00 | 0.00 | 2.374 | 0.000 | 0.00 | 16.6 |
| 2.5 | 5.84 | 5.82 | 5.71 | 0.00 | 0.02 | 0.13 | 0.00 | 0.00 | 0.00 | 0.00 | 0.00 | 0.00 | 2.407 | 0.000 | 0.00 | 17.0 |
| 2.6 | 6.07 | 6.04 | 5.99 | -0.01 | 0.01 | 0.19 | 0.03 | 0.05 | 0.10 | 0.00 | 0.00 | -0.04 | 2.456 | 0.012 | 0.31 | 17.7 |
| 2.7 | 6.30 | 6.28 | 6.25 | 0.00 | 0.02 | 0.45 | 0.29 | 0.22 | 0.42 | -0.02 | -0.04 | 0.04 | 2.506 | 0.062 | 1.69 | 18.5 |
| 2.8 | 6.14 | 6.31 | 6.12 | 0.02 | 0.09 | 0.41 | 0.54 | 0.56 | 1.00 | -0.01 | -0.01 | 0.58 | 2.493 | 0.141 | 3.99 | 18.4 |
| 2.9 | 6.06 | 6.14 | 5.50 | 0.03 | 0.07 | -0.20 | 0.34 | 0.47 | 0.87 | 0.01 | 0.04 | 0.54 | 2.432 | 0.116 | 3.41 | 17.6 |
| 3.0 | 6.40 | 6.54 | 5.81 | 0.01 | 0.03 | -0.16 | 0.17 | 0.34 | 0.39 | 0.04 | 0.05 | 0.16 | 2.501 | 0.060 | 1.83 | 18.4 |
| 3.1 | 6.87 | 6.97 | 6.23 | -0.01 | 0.02 | -0.06 | 0.35 | 0.79 | 0.74 | 0.04 | 0.01 | 0.17 | 2.589 | 0.122 | 3.83 | 19.7 |
| 3.2 | 7.18 | 6.74 | 6.01 | -0.03 | 0.07 | -0.01 | 0.80 | 1.30 | 0.95 | 0.01 | -0.02 | 0.06 | 2.585 | 0.197 | 6.39 | 19.8 |
| 3.3 | 7.12 | 6.58 | 6.11 | 0.02 | 0.11 | 0.21 | 1.45 | 1.26 | 0.92 | 0.02 | 0.07 | 0.22 | 2.581 | 0.235 | 7.85 | 19.8 |
| 3.4 | 6.64 | 6.78 | 6.08 | -0.02 | 0.06 | 0.00 | 1.71 | 1.26 | 1.10 | 0.05 | 0.09 | 0.40 | 2.563 | 0.265 | 9.12 | 19.7 |
| 3.5 | 6.20 | 6.86 | 6.00 | -0.04 | 0.02 | -0.01 | 1.38 | 1.63 | 0.92 | 0.05 | 0.12 | 0.22 | 2.534 | 0.259 | 9.17 | 19.3 |
| 3.6 | 6.65 | 6.73 | 6.40 | -0.09 | -0.01 | 0.12 | 0.87 | 1.71 | 0.82 | 0.05 | 0.06 | 0.42 | 2.577 | 0.220 | 8.03 | 19.8 |
| 3.7 | 7.19 | 6.85 | 6.66 | -0.12 | 0.03 | -0.05 | 1.08 | 1.59 | 1.10 | -0.02 | 0.07 | 0.45 | 2.637 | 0.238 | 8.91 | 20.7 |
| 3.8 | 7.45 | 7.47 | 6.85 | -0.06 | -0.01 | 0.09 | 1.40 | 1.89 | 1.37 | -0.08 | 0.09 | 0.56 | 2.709 | 0.287 | 11.04 | 21.7 |
| 3.9 | 7.67 | 7.38 | 6.77 | -0.02 | 0.00 | -0.26 | 1.65 | 2.78 | 1.72 | -0.06 | 0.02 | 0.95 | 2.723 | 0.377 | 14.90 | 22.4 |
| 4.0 | 7.96 | 6.95 | 6.84 | -0.02 | 0.05 | -0.68 | 1.95 | 2.90 | 1.64 | 0.00 | 0.06 | 0.63 | 2.722 | 0.398 | 16.12 | 22.5 |
| 4.1 | 8.34 | 7.22 | 7.16 | -0.08 | 0.06 | -0.60 | 2.47 | 3.17 | 2.11 | -0.05 | 0.10 | 0.51 | 2.791 | 0.463 | 19.25 | 23.6 |
| 4.2 | 8.49 | 6.80 | 6.89 | -0.04 | 0.03 | -0.76 | 3.24 | 4.10 | 2.54 | -0.07 | 0.17 | 0.51 | 2.783 | 0.592 | 25.18 | 24.2 |
| 4.3 | 8.42 | 5.74 | 6.63 | -0.02 | -0.04 | -0.92 | 4.28 | 4.00 | 2.59 | -0.09 | 0.15 | 0.38 | 2.715 | 0.667 | 29.08 | 23.9 |
| 4.4 | 7.33 | 5.66 | 6.63 | -0.01 | -0.05 | -1.06 | 5.16 | 3.46 | 2.42 | -0.06 | 0.14 | 0.23 | 2.650 | 0.694 | 30.97 | 23.3 |
| 4.5 | 6.44 | 5.59 | 6.95 | -0.01 | -0.02 | -1.15 | 4.68 | 3.38 | 2.45 | -0.12 | 0.14 | -0.12 | 2.604 | 0.672 | 30.67 | 22.6 |
| 4.6 | 6.69 | 5.78 | 7.37 | 0.08 | -0.11 | -0.89 | 4.46 | 3.10 | 2.71 | -0.09 | 0.24 | -0.24 | 2.651 | 0.646 | 30.11 | 22.9 |
| 4.7 | 6.53 | 6.10 | 7.69 | 0.03 | -0.27 | -1.13 | 5.07 | 3.40 | 3.55 | -0.03 | 0.15 | -0.20 | 2.706 | 0.740 | 35.27 | 24.3 |
| 4.8 | 5.82 | 5.77 | 7.12 | 0.03 | -0.26 | -1.15 | 5.09 | 3.67 | 4.41 | -0.06 | -0.03 | -0.75 | 2.633 | 0.834 | 40.56 | 24.1 |
| 4.9 | 5.70 | 5.79 | 6.44 | 0.03 | -0.09 | -0.73 | 4.60 | 3.36 | 4.43 | -0.08 | -0.06 | -0.96 | 2.573 | 0.803 | 39.88 | 23.1 |
| 5.0 | 6.21 | 6.15 | 6.25 | 0.08 | -0.08 | -0.49 | 4.79 | 3.47 | 4.18 | -0.08 | 0.06 | -0.85 | 2.613 | 0.793 | 40.20 | 23.6 |
| 5.1 | 5.98 | 6.39 | 6.58 | 0.12 | -0.16 | -0.54 | 5.59 | 3.83 | 4.17 | -0.06 | 0.08 | -0.85 | 2.654 | 0.854 | 44.13 | 24.6 |
| 5.2 | 5.10 | 6.47 | 6.72 | 0.11 | -0.25 | -0.43 | 5.84 | 4.28 | 4.95 | 0.05 | 0.04 | -1.14 | 2.645 | 0.949 | 50.04 | 25.6 |
| 5.3 | 4.61 | 6.34 | 6.00 | -0.05 | -0.27 | 0.08 | 5.29 | 4.94 | 5.39 | 0.01 | -0.12 | -1.23 | 2.582 | 1.008 | 54.17 | 25.6 |
| 5.4 | 4.84 | 5.89 | 5.73 | 0.03 | -0.15 | 0.39 | 4.98 | 5.27 | 5.36 | -0.14 | -0.18 | -0.84 | 2.555 | 1.019 | 55.75 | 25.4 |
| 5.5 | 5.13 | 5.59 | 5.34 | 0.14 | -0.09 | 0.28 | 5.32 | 5.66 | 5.52 | -0.11 | -0.14 | -0.53 | 2.552 | 1.078 | 60.07 | 25.9 |
| 5.6 | 4.61 | 4.85 | 5.17 | 0.21 | -0.10 | 0.13 | 5.95 | 5.90 | 5.44 | -0.05 | -0.15 | -0.59 | 2.492 | 1.156 | 65.63 | 26.4 |
| 5.7 | 3.94 | 4.29 | 4.92 | 0.21 | 0.00 | 0.34 | 5.58 | 5.56 | 5.65 | 0.06 | -0.19 | -0.61 | 2.397 | 1.167 | 67.44 | 25.8 |
| 5.8 | 3.96 | 4.18 | 4.56 | 0.15 | 0.04 | 0.35 | 5.42 | 5.35 | 5.61 | 0.09 | -0.01 | -0.25 | 2.361 | 1.156 | 67.96 | 25.3 |
| 5.9 | 3.71 | 3.88 | 4.36 | 0.16 | -0.18 | -0.06 | 5.42 | 5.20 | 5.58 | 0.13 | -0.01 | -0.22 | 2.313 | 1.168 | 69.83 | 25.0 |
| 6.0 | 3.52 | 3.92 | 4.07 | 0.07 | -0.15 | -0.13 | 5.19 | 4.80 | 5.52 | 0.20 | -0.25 | -0.61 | 2.267 | 1.140 | 69.35 | 24.2 |
| 6.1 | 3.43 | 4.28 | 3.96 | -0.04 | 0.01 | 0.15 | 5.03 | 4.85 | 5.26 | 0.15 | -0.28 | -0.76 | 2.266 | 1.114 | 68.90 | 23.9 |
| 6.2 | 3.45 | 4.10 | 4.09 | 0.00 | 0.14 | 0.34 | 4.76 | 5.28 | 5.22 | 0.05 | -0.24 | -0.70 | 2.267 | 1.122 | 70.52 | 24.1 |
| 6.3 | 3.72 | 3.79 | 4.12 | 0.06 | 0.18 | 0.42 | 4.65 | 5.13 | 5.44 | 0.08 | -0.09 | -0.61 | 2.265 | 1.120 | 71.50 | 24.0 |
| 6.4 | 3.88 | 3.78 | 3.85 | 0.03 | 0.13 | 0.54 | 4.91 | 5.13 | 5.69 | 0.17 | -0.05 | -0.65 | 2.273 | 1.153 | 74.81 | 24.6 |
| 6.5 | 3.69 | 3.66 | 3.47 | -0.10 | 0.14 | 0.73 | 5.02 | 5.00 | 5.59 | 0.16 | 0.00 | -0.42 | 2.229 | 1.168 | 76.92 | 24.6 |
| 6.6 | 3.73 | 3.87 | 3.44 | -0.10 | 0.08 | 0.66 | 4.92 | 5.06 | 5.35 | 0.05 | 0.02 | -0.25 | 2.233 | 1.144 | 76.52 | 24.2 |
| 6.7 | 3.87 | 3.71 | 3.53 | -0.08 | 0.08 | 0.63 | 5.02 | 5.31 | 5.39 | 0.02 | 0.04 | -0.18 | 2.249 | 1.165 | 79.10 | 24.6 |
| 6.8 | 3.92 | 3.54 | 3.51 | -0.03 | 0.00 | 0.59 | 5.24 | 5.24 | 5.50 | 0.00 | 0.07 | -0.09 | 2.249 | 1.185 | 81.64 | 24.9 |
| 6.9 | 3.91 | 3.65 | 3.47 | 0.00 | -0.04 | 0.52 | 5.31 | 5.22 | 5.65 | 0.03 | -0.03 | -0.14 | 2.259 | 1.194 | 83.51 | 25.1 |
| 7.0 | 4.29 | 3.68 | 3.36 | -0.01 | 0.06 | 0.69 | 5.63 | 5.43 | 5.93 | 0.06 | -0.09 | -0.18 | 2.300 | 1.231 | 87.33 | 26.0 |
| 7.1 | 4.11 | 3.60 | 2.90 | -0.06 | 0.12 | 0.83 | 6.54 | 5.68 | 6.13 | 0.06 | 0.02 | 0.07 | 2.302 | 1.328 | 95.55 | 27.5 |
| 7.2 | 3.40 | 3.37 | 2.61 | -0.07 | 0.03 | 0.72 | 6.94 | 5.80 | 5.82 | 0.01 | 0.07 | 0.32 | 2.242 | 1.380 | 100.67 | 27.8 |
| 7.3 | 2.73 | 3.39 | 2.75 | -0.03 | 0.00 | 0.54 | 6.97 | 5.80 | 5.81 | 0.01 | 0.03 | 0.47 | 2.215 | 1.398 | 103.40 | 27.9 |
| 7.4 | 2.38 | 3.41 | 2.58 | -0.07 | 0.01 | 0.27 | 6.74 | 6.20 | 6.09 | 0.04 | 0.01 | 0.43 | 2.205 | 1.439 | 107.90 | 28.6 |
| 7.5 | 2.20 | 3.06 | 2.25 | -0.08 | 0.04 | 0.29 | 6.75 | 6.55 | 6.09 | -0.04 | 0.04 | 0.26 | 2.172 | 1.488 | 113.12 | 29.3 |
| 7.6 | 1.88 | 2.68 | 2.06 | -0.03 | -0.01 | 0.35 | 6.88 | 6.75 | 6.10 | -0.04 | 0.10 | 0.32 | 2.138 | 1.538 | 118.48 | 30.0 |
| 7.7 | 1.36 | 2.26 | 1.81 | -0.03 | -0.10 | 0.35 | 6.73 | 6.86 | 6.04 | -0.04 | 0.07 | 0.44 | 2.073 | 1.578 | 123.16 | 30.6 |
| 7.8 | 1.18 | 1.83 | 1.65 | 0.03 | -0.12 | 0.15 | 6.49 | 6.88 | 5.95 | -0.05 | -0.05 | 0.57 | 2.022 | 1.593 | 125.96 | 30.7 |
| 7.9 | 0.99 | 1.39 | 1.56 | 0.04 | -0.01 | -0.03 | 6.29 | 6.72 | 5.90 | 0.03 | -0.07 | 0.48 | 1.969 | 1.601 | 128.16 | 30.7 |
| 8.0 | 1.11 | 1.27 | 1.43 | -0.03 | -0.03 | -0.12 | 6.23 | 6.56 | 5.98 | 0.02 | 0.00 | 0.41 | 1.956 | 1.599 | 129.64 | 30.7 |
| 8.1 | 0.85 | 1.03 | 1.12 | 0.00 | -0.06 | -0.21 | 6.62 | 6.64 | 6.00 | 0.01 | -0.06 | 0.25 | 1.936 | 1.658 | 136.12 | 31.9 |
| 8.2 | 0.20 | 0.63 | 0.89 | -0.03 | -0.02 | -0.11 | 6.48 | 6.59 | 5.77 | 0.03 | -0.08 | 0.13 | 1.855 | 1.694 | 140.76 | 32.6 |
| 8.3 | -0.11 | 0.23 | 0.92 | -0.03 | 0.03 | -0.09 | 6.12 | 6.39 | 5.62 | -0.02 | -0.10 | 0.18 | 1.789 | 1.689 | 142.07 | 32.7 |
| 8.4 | -0.23 | 0.02 | 0.93 | 0.00 | 0.09 | -0.14 | 5.80 | 6.00 | 5.75 | 0.01 | 0.00 | 0.13 | 1.746 | 1.675 | 142.63 | 32.6 |
| 8.5 | -0.29 | 0.07 | 0.63 | -0.04 | -0.01 | -0.13 | 5.57 | 5.76 | 5.84 | 0.00 | 0.04 | 0.08 | 1.712 | 1.672 | 144.06 | 32.6 |
| 8.6 | -0.28 | 0.07 | 0.49 | 0.01 | -0.05 | -0.14 | 5.44 | 5.79 | 5.70 | -0.03 | -0.02 | 0.03 | 1.693 | 1.667 | 145.27 | 32.6 |
| 8.7 | -0.39 | -0.15 | 0.38 | 0.03 | -0.03 | -0.09 | 5.40 | 5.86 | 5.84 | 0.05 | -0.06 | -0.05 | 1.681 | 1.696 | 149.56 | 33.3 |
| 8.8 | -0.53 | -0.51 | -0.06 | -0.05 | 0.00 | 0.00 | 5.28 | 5.77 | 5.87 | 0.05 | -0.08 | -0.03 | 1.626 | 1.734 | 154.67 | 34.4 |
| 8.9 | -0.59 | -0.76 | -0.37 | -0.06 | 0.02 | -0.03 | 5.22 | 5.49 | 5.58 | -0.02 | -0.07 | 0.00 | 1.563 | 1.736 | 156.61 | 34.8 |
| 9.0 | -0.89 | -0.85 | -0.42 | -0.02 | 0.04 | 0.01 | 5.25 | 5.21 | 5.34 | -0.02 | -0.07 | -0.09 | 1.516 | 1.737 | 158.47 | 35.2 |
| 9.1 | -1.19 | -0.88 | -0.45 | 0.01 | 0.06 | 0.16 | 4.84 | 5.09 | 5.36 | -0.03 | -0.08 | -0.05 | 1.470 | 1.733 | 159.80 | 35.5 |
| 9.2 | -1.11 | -1.08 | -0.82 | 0.02 | 0.10 | 0.19 | 4.54 | 5.00 | 5.36 | 0.05 | -0.05 | 0.12 | 1.426 | 1.742 | 162.43 | 36.1 |
| 9.3 | -1.10 | -1.24 | -1.05 | -0.08 | 0.10 | 0.05 | 4.45 | 4.70 | 5.04 | 0.05 | -0.01 | 0.22 | 1.365 | 1.731 | 163.16 | 36.5 |
| 9.4 | -1.18 | -1.22 | -1.17 | -0.07 | 0.08 | -0.04 | 4.35 | 4.45 | 4.84 | -0.05 | 0.03 | 0.15 | 1.325 | 1.716 | 163.51 | 36.6 |
| 9.5 | -1.30 | -1.20 | -1.31 | -0.01 | 0.05 | -0.07 | 4.17 | 4.34 | 4.63 | -0.03 | 0.02 | 0.14 | 1.282 | 1.707 | 164.36 | 36.9 |
| 9.6 | -1.33 | -1.27 | -1.40 | -0.02 | 0.07 | -0.13 | 3.93 | 4.24 | 4.35 | -0.04 | 0.03 | 0.06 | 1.234 | 1.689 | 164.39 | 37.1 |
| 9.7 | -1.22 | -1.36 | -1.37 | 0.03 | 0.04 | -0.06 | 3.73 | 4.08 | 4.18 | -0.04 | 0.06 | -0.02 | 1.202 | 1.662 | 163.45 | 36.8 |
| 9.8 | -1.18 | -1.35 | -1.47 | 0.01 | 0.00 | -0.02 | 3.75 | 3.90 | 4.03 | 0.02 | 0.02 | 0.02 | 1.179 | 1.651 | 163.94 | 36.9 |
| 9.9 | -1.26 | -1.41 | -1.50 | -0.03 | 0.04 | -0.04 | 3.67 | 3.86 | 3.74 | 0.00 | 0.02 | 0.04 | 1.144 | 1.643 | 164.85 | 37.3 |
| 10.0 | -1.33 | -1.55 | -1.37 | -0.02 | 0.02 | -0.08 | 3.60 | 3.64 | 3.60 | -0.01 | 0.04 | 0.01 | 1.110 | 1.628 | 164.99 | 37.5 |
| 10.1 | -1.42 | -1.47 | -1.40 | -0.02 | 0.03 | -0.03 | 3.41 | 3.41 | 3.56 | -0.01 | 0.04 | -0.06 | 1.075 | 1.609 | 164.68 | 37.6 |
| 10.2 | -1.39 | -1.44 | -1.42 | -0.03 | 0.00 | 0.03 | 3.26 | 3.38 | 3.43 | -0.03 | 0.05 | 0.01 | 1.056 | 1.590 | 164.40 | 37.5 |
| 10.3 | -1.39 | -1.53 | -1.46 | 0.00 | -0.01 | -0.04 | 3.17 | 3.27 | 3.37 | -0.04 | 0.03 | 0.02 | 1.030 | 1.588 | 165.79 | 38.0 |
| 10.4 | -1.42 | -1.55 | -1.58 | 0.02 | -0.01 | -0.02 | 3.06 | 3.11 | 3.22 | -0.01 | 0.04 | -0.06 | 0.990 | 1.581 | 166.61 | 38.7 |
| 10.5 | -1.42 | -1.56 | -1.58 | -0.01 | -0.04 | 0.07 | 2.93 | 2.96 | 2.99 | 0.01 | 0.01 | -0.02 | 0.951 | 1.557 | 165.68 | 38.9 |
| 10.6 | -1.41 | -1.56 | -1.53 | -0.03 | -0.01 | 0.03 | 2.83 | 2.83 | 2.86 | -0.02 | -0.01 | 0.04 | 0.925 | 1.535 | 164.94 | 39.0 |
| 10.7 | -1.42 | -1.57 | -1.51 | 0.00 | 0.01 | 0.02 | 2.75 | 2.67 | 2.72 | -0.04 | 0.00 | 0.03 | 0.894 | 1.516 | 164.40 | 39.2 |
| 10.8 | -1.43 | -1.48 | -1.47 | 0.00 | 0.00 | 0.00 | 2.64 | 2.53 | 2.62 | -0.02 | 0.02 | 0.05 | 0.871 | 1.490 | 163.10 | 39.1 |
| 10.9 | -1.45 | -1.46 | -1.44 | 0.00 | -0.01 | -0.02 | 2.54 | 2.45 | 2.52 | -0.03 | 0.01 | 0.03 | 0.850 | 1.474 | 162.82 | 39.2 |
| 11.0 | -1.46 | -1.43 | -1.41 | 0.04 | -0.01 | -0.03 | 2.41 | 2.33 | 2.44 | -0.03 | 0.00 | 0.02 | 0.824 | 1.453 | 162.04 | 39.4 |
| 11.1 | -1.43 | -1.37 | -1.42 | 0.03 | 0.00 | -0.03 | 2.31 | 2.24 | 2.35 | 0.01 | -0.01 | -0.01 | 0.803 | 1.432 | 161.06 | 39.4 |
| 11.2 | -1.43 | -1.33 | -1.40 | 0.00 | 0.02 | 0.00 | 2.23 | 2.21 | 2.22 | 0.02 | 0.00 | -0.01 | 0.784 | 1.415 | 160.64 | 39.5 |
| 11.3 | -1.45 | -1.35 | -1.33 | -0.01 | 0.00 | -0.01 | 2.10 | 2.16 | 2.16 | 0.00 | 0.02 | 0.00 | 0.763 | 1.400 | 160.38 | 39.8 |
| 11.4 | -1.40 | -1.40 | -1.37 | 0.01 | -0.01 | -0.01 | 1.96 | 2.04 | 2.12 | -0.01 | 0.01 | -0.04 | 0.734 | 1.389 | 160.51 | 40.5 |
| 11.5 | -1.34 | -1.36 | -1.40 | 0.01 | -0.01 | 0.04 | 1.86 | 1.88 | 1.96 | 0.00 | 0.00 | -0.03 | 0.697 | 1.362 | 158.72 | 41.1 |
| 11.6 | -1.28 | -1.28 | -1.33 | 0.00 | -0.01 | 0.05 | 1.78 | 1.78 | 1.84 | 0.00 | -0.01 | 0.00 | 0.678 | 1.326 | 155.85 | 40.7 |
| 11.7 | -1.24 | -1.21 | -1.28 | 0.00 | 0.01 | 0.04 | 1.71 | 1.72 | 1.75 | -0.01 | -0.01 | 0.03 | 0.665 | 1.299 | 154.03 | 40.3 |
| 11.8 | -1.22 | -1.18 | -1.23 | 0.01 | 0.01 | 0.02 | 1.64 | 1.68 | 1.67 | 0.00 | 0.00 | 0.03 | 0.652 | 1.277 | 152.78 | 40.2 |
| 11.9 | -1.18 | -1.17 | -1.18 | 0.01 | 0.01 | 0.01 | 1.54 | 1.62 | 1.60 | 0.00 | 0.00 | 0.02 | 0.632 | 1.254 | 151.24 | 40.3 |
| 12.0 | -1.10 | -1.14 | -1.14 | 0.00 | 0.01 | 0.01 | 1.48 | 1.53 | 1.53 | 0.01 | 0.00 | 0.02 | 0.617 | 1.228 | 149.31 | 40.1 |
| 12.1 | -1.04 | -1.09 | -1.09 | -0.01 | 0.01 | 0.00 | 1.44 | 1.43 | 1.46 | -0.01 | 0.00 | 0.02 | 0.602 | 1.198 | 146.98 | 39.9 |
| 12.2 | -1.02 | -1.01 | -1.03 | 0.01 | 0.01 | 0.00 | 1.41 | 1.39 | 1.40 | -0.01 | 0.01 | 0.01 | 0.596 | 1.173 | 145.09 | 39.3 |
| 12.3 | -1.00 | -0.99 | -0.98 | 0.00 | 0.00 | 0.02 | 1.34 | 1.34 | 1.34 | 0.00 | 0.01 | 0.02 | 0.581 | 1.152 | 143.60 | 39.2 |
| 12.4 | -0.95 | -0.93 | -0.92 | 0.00 | 0.01 | 0.01 | 1.26 | 1.26 | 1.31 | 0.00 | 0.01 | 0.03 | 0.570 | 1.122 | 140.96 | 38.8 |
| 12.5 | -0.89 | -0.86 | -0.90 | 0.00 | 0.00 | 0.00 | 1.22 | 1.23 | 1.27 | 0.00 | 0.02 | 0.02 | 0.565 | 1.097 | 138.99 | 38.1 |
| 13.0 | -0.69 | -0.67 | -0.68 | 0.02 | -0.01 | 0.01 | 1.05 | 1.10 | 1.11 | 0.00 | 0.01 | 0.00 | 0.549 | 0.990 | 130.44 | 35.0 |
| 13.5 | -0.53 | -0.50 | -0.56 | 0.00 | 0.00 | -0.01 | 0.94 | 1.01 | 0.98 | 0.00 | 0.00 | 0.02 | 0.539 | 0.906 | 124.00 | 32.4 |
| 14.0 | -0.39 | -0.40 | -0.38 | 0.01 | 0.01 | -0.01 | 0.85 | 0.92 | 0.87 | 0.00 | 0.00 | 0.00 | 0.535 | 0.823 | 116.74 | 29.5 |
| 14.5 | -0.27 | -0.32 | -0.28 | 0.01 | 0.01 | 0.00 | 0.79 | 0.82 | 0.83 | 0.00 | 0.00 | 0.02 | 0.535 | 0.759 | 111.52 | 27.0 |
| 15.0 | -0.16 | -0.20 | -0.18 | 0.00 | 0.00 | 0.01 | 0.78 | 0.77 | 0.76 | 0.00 | -0.01 | -0.01 | 0.552 | 0.698 | 106.11 | 23.7 |
| 15.5 | -0.10 | -0.14 | -0.09 | 0.00 | 0.00 | 0.01 | 0.71 | 0.70 | 0.74 | 0.00 | 0.00 | 0.01 | 0.554 | 0.647 | 101.72 | 21.9 |
| 16.0 | -0.04 | -0.05 | -0.08 | 0.00 | 0.00 | 0.00 | 0.66 | 0.68 | 0.71 | 0.00 | 0.01 | 0.02 | 0.561 | 0.611 | 99.07 | 20.2 |
| 16.5 | 0.00 | -0.03 | -0.02 | -0.01 | 0.00 | 0.00 | 0.64 | 0.65 | 0.65 | 0.00 | 0.00 | 0.00 | 0.560 | 0.579 | 96.76 | 19.1 |
| 17.0 | 0.02 | 0.00 | -0.01 | 0.00 | 0.00 | 0.00 | 0.62 | 0.61 | 0.61 | 0.01 | 0.00 | 0.02 | 0.556 | 0.551 | 94.93 | 18.4 |
| 17.5 | 0.05 | 0.05 | 0.04 | 0.00 | 0.00 | -0.01 | 0.55 | 0.55 | 0.53 | 0.00 | 0.00 | 0.01 | 0.546 | 0.500 | 88.70 | 17.3 |
| 18.0 | 0.09 | 0.10 | 0.10 | 0.00 | 0.00 | 0.01 | 0.53 | 0.53 | 0.51 | 0.00 | -0.01 | 0.01 | 0.560 | 0.467 | 85.27 | 15.6 |
| 18.5 | 0.13 | 0.10 | 0.13 | 0.00 | 0.00 | 0.00 | 0.48 | 0.49 | 0.49 | 0.00 | 0.01 | 0.01 | 0.556 | 0.437 | 81.91 | 14.9 |
| 19.0 | 0.13 | 0.12 | 0.14 | 0.00 | 0.00 | -0.01 | 0.46 | 0.47 | 0.48 | 0.00 | 0.00 | 0.00 | 0.555 | 0.422 | 81.30 | 14.5 |
| 19.5 | 0.13 | 0.13 | 0.14 | 0.00 | 0.00 | 0.00 | 0.39 | 0.38 | 0.40 | 0.00 | 0.00 | 0.00 | 0.522 | 0.374 | 74.01 | 15.0 |
| 20.0 | 0.19 | 0.19 | 0.19 | 0.00 | 0.00 | -0.01 | 0.34 | 0.34 | 0.34 | 0.00 | 0.00 | 0.00 | 0.540 | 0.316 | 63.97 | 12.6 |
| 20.5 | 0.22 | 0.22 | 0.23 | 0.00 | 0.00 | 0.00 | 0.31 | 0.31 | 0.32 | 0.00 | 0.00 | 0.00 | 0.553 | 0.285 | 59.12 | 11.2 |
| 21.0 | 0.26 | 0.26 | 0.27 | 0.00 | 0.00 | 0.00 | 0.29 | 0.29 | 0.30 | 0.00 | 0.00 | 0.00 | 0.573 | 0.256 | 54.45 | 9.8 |
| 21.5 | 0.28 | 0.29 | 0.29 | 0.00 | 0.00 | 0.00 | 0.27 | 0.27 | 0.28 | 0.00 | 0.00 | 0.00 | 0.586 | 0.234 | 50.98 | 8.8 |
| 22.0 | 0.32 | 0.32 | 0.31 | 0.00 | 0.00 | 0.00 | 0.25 | 0.25 | 0.26 | 0.00 | 0.00 | 0.00 | 0.601 | 0.209 | 46.57 | 7.8 |
| 22.5 | 0.34 | 0.35 | 0.34 | 0.00 | 0.00 | 0.00 | 0.23 | 0.23 | 0.24 | 0.00 | 0.00 | 0.00 | 0.617 | 0.190 | 43.36 | 6.9 |
| 23.0 | 0.37 | 0.37 | 0.36 | 0.00 | 0.00 | 0.00 | 0.22 | 0.22 | 0.22 | 0.00 | 0.00 | 0.00 | 0.630 | 0.175 | 40.70 | 6.2 |
| 23.5 | 0.39 | 0.39 | 0.38 | 0.00 | 0.00 | 0.00 | 0.20 | 0.21 | 0.20 | 0.00 | 0.00 | 0.00 | 0.640 | 0.159 | 37.97 | 5.7 |

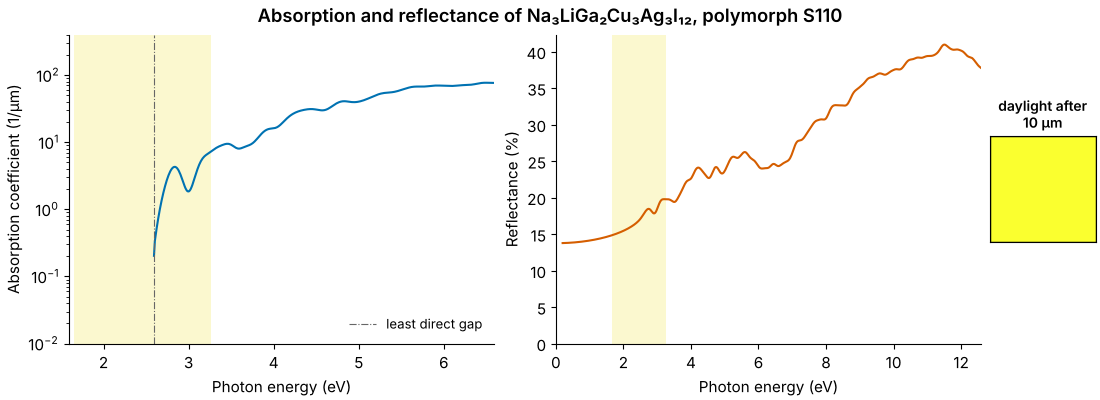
The absorption coefficient of the mean permittivity (left), and the reflectance face on as a mean over polarisations, smoothed by 0.05 eV (middle), moved up by 0.84 eV to HSE06's gap. Yellow marks the visible range. The square is the colour of daylight after 10 µm of the crystal, with no loss to reflection.

Daylight that has passed 10 µm of the crystal has the CIELAB coordinates L* 99, a* -27, b* 90, which is yellow. With no shift it has L* 0, a* 2, b* 0, which is black. Daylight and the eye are the CIE's standards, D65 and the observer of 1931.

These are the most prominent peaks of the mean ε₂ between bands below 13 eV, after smoothing by 0.1 eV. The shares are those of the transitions within 0.25 eV of each, by the shells on which they start and end.

| Energy (eV) | ε₂ | Largest shares |
| --- | --- | --- |
| 5.64 | 5.62 | Cu d → I p 10%, I p → I p 9% and I p → Ga p 9% |
| 7.64 | 6.53 | Cu d → I d 10%, I p → I d 10% and I p → I p 10% |

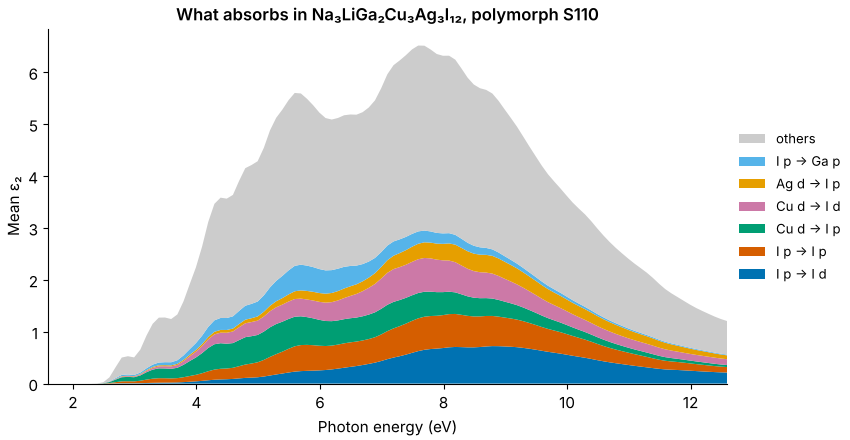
The mean ε₂, moved up by 0.84 eV to HSE06's gap, smoothed by 0.1 eV and split by the shells on which its transitions start and end. The shares are those at the coarser mesh's points, by the states' weights in the atoms' spheres.

#### Energy loss and films

A fast electron loses energy in proportion to −Im(1/ε), which peaks at a plasmon, where ε₁ passes through zero. A peak at which ε₁ stays far from zero comes from transitions between bands, and the main plasmon can lie above the range shown. Local fields, which are left out, move such peaks, and transitions above 30 eV count here only by their static part.

A free-standing film of thickness d passes the share |(1 − r²) e^(iδ) / (1 − r² e^(2iδ))|² of the light, with r = (√ε − 1)/(√ε + 1) and δ = 2π √ε d/λ. The table gives it in %, for the mean permittivity.

| Wavelength (nm) | 50 nm | 200 nm | 1000 nm |
| --- | --- | --- | --- |
| 193 | 1.6 | 0.0 | 0.0 |
| 248 | 8.9 | 0.0 | 0.0 |
| 355 | 40.5 | 10.8 | 0.0 |
| 405 | 46.0 | 31.0 | 4.4 |
| 486 | 49.5 | 100.0 | 100.0 |
| 589 | 56.0 | 54.3 | 84.4 |
| 656 | 60.0 | 57.1 | 98.0 |
| 1064 | 77.7 | 83.6 | 84.8 |
| 1550 | 87.7 | 58.0 | 83.9 |
| 2500 | 94.8 | 62.8 | 72.6 |

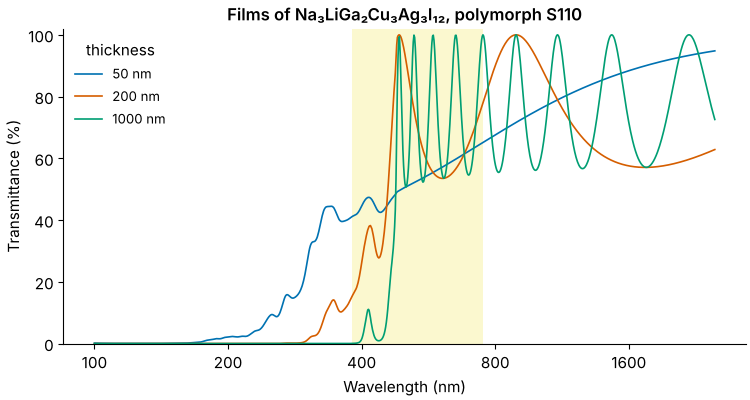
The transmittance of free-standing films of fine grains, with their interference fringes, moved up by 0.84 eV to HSE06's gap. Yellow marks the visible range.

#### Refractive index

Under the gap the principal indices are the roots of the tensor's eigenvalues, and the birefringence is the greatest less the least. The lattice's part, which lowers the index in the infrared, is left out.

| Wavelength (nm) | Least | Middle | Greatest | Mean | Birefringence |
| --- | --- | --- | --- | --- | --- |
| 589 | 2.283 | 2.322 | 2.328 | 2.311 | 0.045 |
| 656 | 2.254 | 2.288 | 2.297 | 2.280 | 0.043 |
| 1064 | 2.191 | 2.218 | 2.230 | 2.213 | 0.039 |
| 1550 | 2.174 | 2.199 | 2.211 | 2.195 | 0.038 |
| 2500 | 2.164 | 2.189 | 2.201 | 2.185 | 0.037 |
| 5000 | 2.160 | 2.184 | 2.197 | 2.180 | 0.037 |

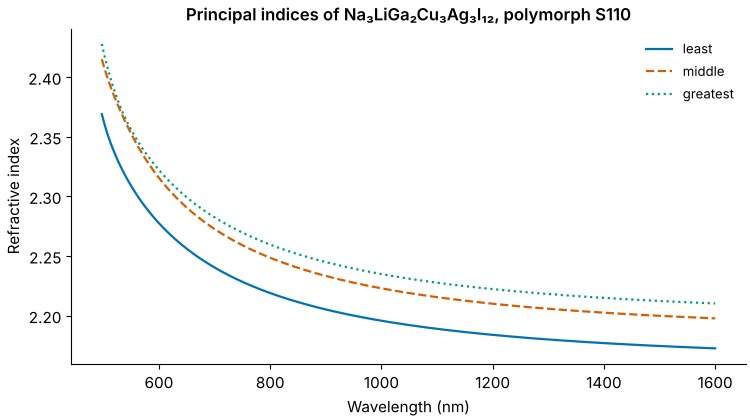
The three principal refractive indices where the crystal doesn't absorb by direct transitions, moved up by 0.84 eV to HSE06's gap. The lattice's part is left out.

Up to 1.94 eV the mean permittivity fits Sellmeier's form n² = 2.8051 + 1.9432 λ²/(λ² − 0.08077), with λ in µm, and misses by 2.7e-04 as a root mean square. From it come the group index, n − λ dn/dλ, and the dispersion of the group velocity, λ³/(2πc²) d²n/dλ². The lattice's part, which turns the dispersion negative in the infrared, is left out.

| Wavelength (nm) | Index | Group index | Dispersion (fs²/mm) |
| --- | --- | --- | --- |
| 656 | 2.280 | 2.522 | 1075 |
| 1064 | 2.213 | 2.286 | 448 |
| 1550 | 2.195 | 2.226 | 273 |
| 2500 | 2.185 | 2.197 | 159 |

#### Excitons

The gap is indirect, so this is the exciton between the two band edges, and not the one that light makes directly. The band structure's run gave the edges' curvatures along x, y and z, as inverse masses in units of the free electron's: 0.703, 1.795, 0.000 for holes and 2.562, 0.525, 0.052 for electrons. Their means are 0.833 and 1.046, so the reduced mass is μ = 1/(0.833 + 1.046) = 0.532. With the electronic permittivity ε = 4.75, the hydrogen model binds an exciton by 13.606 eV × μ/ε² = 321 meV, at a radius of 0.529 Å × ε/μ = 4.7 Å. That radius is under 8 Å, the least at which the model is trusted here, so the number only says that the exciton is tightly bound.

#### As a solar absorber

A film of thickness d with a mirror behind it absorbs the share 1 − exp(−2αd) of each energy in the standard spectrum AM1.5G (ASTM G173, 1000 W/m²), which gives its short-circuit current J. Its dark current is taken as the emission of a perfect absorber with its gap of 2.5516 eV, without spin–orbit coupling, at 300 K: J₀ = 2πq (kT)³ (x² + 2x + 2) exp(−x)/(h³c²) = 3.71e-37 mA/cm², with q the electron's charge and x the gap over kT. So a weak edge lowers the current, and isn't allowed to raise the open-circuit voltage, V = kT ln(J/J₀ + 1)/q. The efficiency is the greatest power on the diode's curve, J × V × the fill factor, over the sunlight's. All the sunlight above the gap would give 5.6 mA/cm² and 11.6%, which is Shockley and Queisser's limit. Defects, reflection and transport are left out.

| Thickness (nm) | J (mA/cm²) | Share of the light above the gap (%) | V (V) | Fill factor | Efficiency (%) |
| --- | --- | --- | --- | --- | --- |
| 50 | 1.50 | 27 | 2.179 | 0.936 | 3.1 |
| 100 | 2.39 | 43 | 2.191 | 0.936 | 4.9 |
| 200 | 3.38 | 60 | 2.200 | 0.937 | 7.0 |
| 500 | 4.40 | 79 | 2.207 | 0.937 | 9.1 |
| 1000 | 4.81 | 86 | 2.209 | 0.937 | 9.9 |
| 2000 | 5.00 | 89 | 2.210 | 0.937 | 10.4 |
| 5000 | 5.10 | 91 | 2.211 | 0.937 | 10.6 |

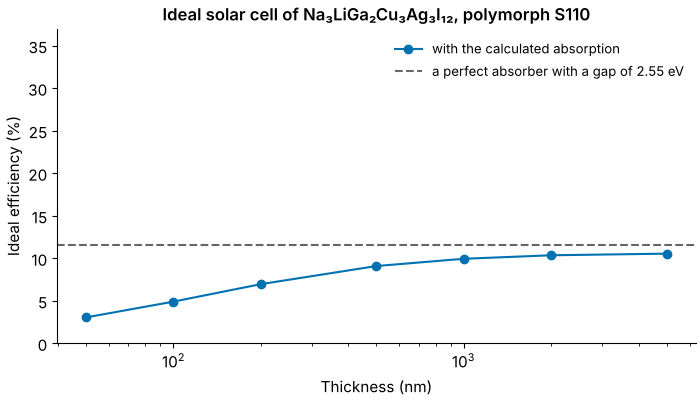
An ideal solar cell's efficiency against the film's thickness, with two passes of the light and a perfect absorber's dark current.

#### Error bars

Each value was found again from the coarser mesh's spectrum, and with the gap raised by its own error bar. Its error bar is the root of the sum of the two changes' squares. That covers the sampling of the Brillouin zone alone. The last column has each value with r²SCAN+rVV10's own gap, and so shows how much it hangs on the functional. Neither covers excitons, local fields or the lattice's motion.

|  | Finer mesh | Coarser mesh | Gap raised by its error bar | ± | With no shift |
| --- | --- | --- | --- | --- | --- |
| Mean electronic permittivity after the shift | 4.748 | 4.747 | 4.745 | 0.003 | 5.323 |
| Least principal permittivity | 4.660 | 4.670 | 4.657 | 0.010 | 5.210 |
| Greatest principal permittivity | 4.820 | 4.806 | 4.817 | 0.014 | 5.409 |
| Mean index at 589 nm | 2.3114 | 2.3106 | 2.3103 | 0.0014 | – |
| Birefringence at 589 nm without local fields | 0.0450 | 0.0383 | 0.0450 | 0.0068 | – |
| Energy at which absorption first reaches 1 per µm (eV) | 2.662 | 2.689 | 2.666 | 0.028 | 1.849 |
| Absorption 0.5 eV above the least direct gap (1/µm) | 3.61 | 1.97 | 3.62 | 1.64 | 2.58 |
| Absorption 1 eV above the least direct gap (1/µm) | 8.03 | 8.41 | 8.05 | 0.38 | 6.05 |
| Ideal solar efficiency of a 500 nm film (%) | 9.09 | 8.62 | 9.03 | 0.48 | 23.23 |
| Ideal solar efficiency of a 2 µm film (%) | 10.36 | 10.00 | 10.29 | 0.37 | 26.55 |
| Solar limit of a perfect absorber with the same gap (%) | 11.59 | 11.59 | 11.51 | 0.08 | 28.81 |
| Reflectance at 589 nm (%) | 15.68 | 15.67 | 15.67 | 0.02 | 18.46 |

The error bar of HSE06's gaps is the 0.0048 eV between its two meshes, and covers the mesh alone.

#### Limits

The shift rests on HSE06. Another hybrid can give another gap, which the error bars don't cover.

The exciton's radius is too small for the hydrogen model, so its binding is only a rough size.

Local fields differ between the axes, so they can change the birefringence by far more than its error bar here. A self-consistent response to a field includes them, and this spectrum doesn't.

Gaussians at a few k-points give the absorption just above the edge as separate bumps, and what they spill under the least direct gap is cut from ε₂ but kept in ε₁. So the onset and any thin film's efficiency are rough.

HSE06's gap may not have fully settled, since a run with more cycles gives a slightly different one. The error bars don't cover that.




Further known sources of error: the limited number of empty bands; the electrons' incomplete convergence.

## Thermoelectric transport in Na3LiGa2Cu3Ag3I12 (S110)

The bands are VASP's, in r²SCAN, with a Hubbard U where the polymorph has one.

The values are those of state S110, which stands for the polymorph. The bands, and any rates of scattering, are those of the calculation of the carriers.

### From the bands alone

The Seebeck coefficient S is the mean entropy that a carrier takes with it, over its charge. It depends on how the time between collisions changes with energy, and not on its size, so with few carriers, all of one kind, the bands nearly settle it. Rigid bands are filled to each doping. Two simple models show how much it hangs on the scattering: one time for all carriers, and a rate in proportion to the density of states, as sound waves give. σ/τ is the conductivity for each second of that one time. A mean S is tr(σS)/tr σ, in which each direction counts by its conductivity, so off-diagonal terms can put it outside the three entries shown. The second model's rate can turn the sign of S, which is that model's doing and no prediction. Where heat excites about as many carriers as the doping gives, electrons and holes cancel in S, which then hangs on the gap and on the ratio of their times.

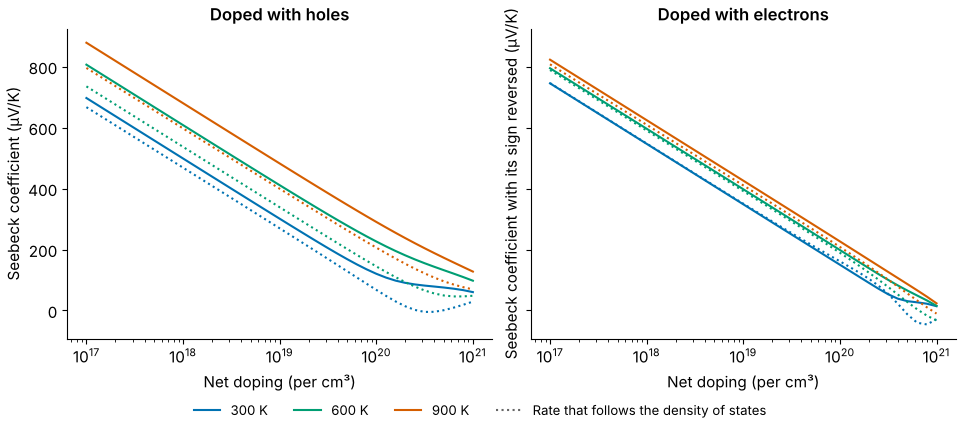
The Seebeck coefficient of Na3LiGa2Cu3Ag3I12 (S110) from its bands alone, for grains side by side. Solid lines give every carrier the same time between collisions, and dotted ones a rate of scattering in proportion to the density of states.

With holes, BoltzTraP2's sums give the following, with S in μV/K:

| T (K) | Net doping per cm³ | Fermi level into the band (eV) | S xx | S yy | S zz | Mean S | Mean S in the second model | σ/τ (S/(m s)) |
| --- | --- | --- | --- | --- | --- | --- | --- | --- |
| 300 | 10¹⁷ | −0.159 | +713 | +690 | +799 | +697 | +667 | 1.99×10¹⁵ |
| 300 | 3×10¹⁷ | −0.130 | +618 | +596 | +704 | +602 | +572 | 5.97×10¹⁵ |
| 300 | 10¹⁸ | −0.099 | +515 | +492 | +601 | +499 | +469 | 1.99×10¹⁶ |
| 300 | 3×10¹⁸ | −0.070 | +420 | +397 | +509 | +404 | +374 | 5.95×10¹⁶ |
| 300 | 10¹⁹ | −0.037 | +318 | +294 | +412 | +301 | +270 | 1.97×10¹⁷ |
| 300 | 3×10¹⁹ | −0.003 | +229 | +200 | +337 | +209 | +174 | 5.73×10¹⁷ |
| 300 | 10²⁰ | +0.045 | +153 | +105 | +261 | +120 | +68 | 1.69×10¹⁸ |
| 300 | 3×10²⁰ | +0.108 | +122 | +54 | +153 | +82 | −4 | 3.76×10¹⁸ |
| 300 | 10²¹ | +0.200 | +71 | +46 | +71 | +60 | +29 | 9.41×10¹⁸ |
| 600 | 10¹⁷ | −0.372 | +850 | +780 | +916 | +807 | +735 | 1.42×10¹⁵ |
| 600 | 3×10¹⁷ | −0.315 | +755 | +685 | +821 | +712 | +641 | 4.27×10¹⁵ |
| 600 | 10¹⁸ | −0.253 | +652 | +581 | +717 | +608 | +537 | 1.42×10¹⁶ |
| 600 | 3×10¹⁸ | −0.196 | +557 | +487 | +622 | +514 | +442 | 4.26×10¹⁶ |
| 600 | 10¹⁹ | −0.133 | +455 | +384 | +519 | +411 | +339 | 1.41×10¹⁷ |
| 600 | 3×10¹⁹ | −0.073 | +363 | +291 | +424 | +320 | +245 | 4.14×10¹⁷ |
| 600 | 10²⁰ | −0.002 | +269 | +196 | +318 | +226 | +145 | 1.29×10¹⁸ |
| 600 | 3×10²⁰ | +0.074 | +194 | +126 | +219 | +158 | +68 | 3.36×10¹⁸ |
| 600 | 10²¹ | +0.187 | +112 | +78 | +121 | +98 | +48 | 9.01×10¹⁸ |
| 900 | 10¹⁷ | −0.615 | +914 | +848 | +961 | +878 | +796 | 1.12×10¹⁵ |
| 900 | 3×10¹⁷ | −0.530 | +820 | +753 | +866 | +784 | +701 | 3.35×10¹⁵ |
| 900 | 10¹⁸ | −0.437 | +716 | +649 | +762 | +680 | +597 | 1.12×10¹⁶ |
| 900 | 3×10¹⁸ | −0.351 | +622 | +555 | +668 | +586 | +503 | 3.35×10¹⁶ |
| 900 | 10¹⁹ | −0.257 | +518 | +451 | +564 | +482 | +399 | 1.11×10¹⁷ |
| 900 | 3×10¹⁹ | −0.171 | +424 | +358 | +469 | +389 | +306 | 3.30×10¹⁷ |
| 900 | 10²⁰ | −0.072 | +324 | +260 | +365 | +291 | +206 | 1.06×10¹⁸ |
| 900 | 3×10²⁰ | +0.028 | +235 | +179 | +271 | +208 | +125 | 2.95×10¹⁸ |
| 900 | 10²¹ | +0.164 | +142 | +108 | +177 | +128 | +69 | 8.38×10¹⁸ |

With four different tenths of the k-points left out of the fit, the mean S at 300 K and 10¹⁹ holes per cm³ is +300.9, +300.9, +300.6 and +301.2.

With electrons, BoltzTraP2's sums give the following, with S in μV/K:

| T (K) | Net doping per cm³ | Fermi level into the band (eV) | S xx | S yy | S zz | Mean S | Mean S in the second model | σ/τ (S/(m s)) |
| --- | --- | --- | --- | --- | --- | --- | --- | --- |
| 300 | 10¹⁷ | −0.174 | −752 | −685 | −699 | −745 | −746 | 2.39×10¹⁵ |
| 300 | 3×10¹⁷ | −0.146 | −657 | −590 | −604 | −651 | −651 | 7.18×10¹⁵ |
| 300 | 10¹⁸ | −0.114 | −554 | −486 | −501 | −547 | −548 | 2.39×10¹⁶ |
| 300 | 3×10¹⁸ | −0.086 | −459 | −391 | −406 | −452 | −453 | 7.16×10¹⁶ |
| 300 | 10¹⁹ | −0.054 | −355 | −287 | −303 | −348 | −350 | 2.38×10¹⁷ |
| 300 | 3×10¹⁹ | −0.023 | −260 | −189 | −209 | −254 | −258 | 7.03×10¹⁷ |
| 300 | 10²⁰ | +0.019 | −156 | −75 | −106 | −150 | −161 | 2.23×10¹⁸ |
| 300 | 3×10²⁰ | +0.084 | −59 | +19 | −16 | −57 | −61 | 5.69×10¹⁸ |
| 300 | 10²¹ | +0.217 | −13 | −46 | −22 | −14 | +29 | 1.00×10¹⁹ |
| 600 | 10¹⁷ | −0.389 | −798 | −739 | −757 | −795 | −789 | 1.91×10¹⁵ |
| 600 | 3×10¹⁷ | −0.332 | −704 | −644 | −662 | −700 | −694 | 5.74×10¹⁵ |
| 600 | 10¹⁸ | −0.270 | −600 | −540 | −558 | −596 | −590 | 1.91×10¹⁶ |
| 600 | 3×10¹⁸ | −0.213 | −505 | −446 | −463 | −502 | −496 | 5.73×10¹⁶ |
| 600 | 10¹⁹ | −0.149 | −401 | −342 | −360 | −398 | −392 | 1.90×10¹⁷ |
| 600 | 3×10¹⁹ | −0.090 | −306 | −247 | −265 | −303 | −296 | 5.63×10¹⁷ |
| 600 | 10²⁰ | −0.019 | −201 | −145 | −162 | −198 | −189 | 1.79×10¹⁸ |
| 600 | 3×10²⁰ | +0.066 | −106 | −74 | −77 | −105 | −83 | 4.63×10¹⁸ |
| 600 | 10²¹ | +0.208 | −14 | −61 | −35 | −15 | +33 | 8.64×10¹⁸ |
| 900 | 10¹⁷ | −0.622 | −825 | −792 | −803 | −823 | −808 | 1.49×10¹⁵ |
| 900 | 3×10¹⁷ | −0.537 | −730 | −697 | −708 | −728 | −713 | 4.48×10¹⁵ |
| 900 | 10¹⁸ | −0.443 | −626 | −594 | −605 | −624 | −609 | 1.49×10¹⁶ |
| 900 | 3×10¹⁸ | −0.358 | −531 | −499 | −510 | −530 | −514 | 4.47×10¹⁶ |
| 900 | 10¹⁹ | −0.264 | −428 | −396 | −407 | −426 | −410 | 1.48×10¹⁷ |
| 900 | 3×10¹⁹ | −0.176 | −333 | −302 | −313 | −331 | −315 | 4.39×10¹⁷ |
| 900 | 10²⁰ | −0.075 | −228 | −203 | −212 | −227 | −208 | 1.40×10¹⁸ |
| 900 | 3×10²⁰ | +0.032 | −131 | −126 | −128 | −131 | −106 | 3.65×10¹⁸ |
| 900 | 10²¹ | +0.197 | −21 | −68 | −81 | −23 | +10 | 7.20×10¹⁸ |

With four different tenths of the k-points left out of the fit, the mean S at 300 K and 10¹⁹ electrons per cm³ is −348.4, −348.3, −348.4 and −348.4.

### Limits

The error bar on a Seebeck coefficient from the bands alone is its largest change when a tenth of the k-points is left out of the fit. That covers the sampling alone, and not the functional or the model. Along [0 0 1] the holes' mass is over 3, so their motion that way would be by hopping, and band transport's values along it aren't to be believed. Along [1 2 0] and [0 0 1] the electrons' mass is over 3, so their motion that way would be by hopping, and band transport's values along it aren't to be believed. Spin–orbit coupling is left out of S110, though heavy elements make up much of a band edge in the run that relaxed the cell, so that side's mass is uncertain. No power factor is given. It would need the static permittivity and the elastic constants of this cell from DFT. The bands are taken as rigid, and as they are at 0 K. Whether the crystal can be doped so far, or survives these temperatures, isn't decided here.
